# Simulated properties of TbPrHf2F14, polymorph S71

The nominal charges in TbPrHf2F14 are Tb +3, Pr +3, Hf +4 and F -1. A structure search gave the polymorphs and their orderings their names. “The learned potential” is the interatomic potential of that search. These logs supplement a report on the compound, whose other calculations supply the inputs that aren't derived here.

S71, an ordered state, as relaxed in r²SCAN+rVV10 with no U, in fractional coordinates:
P-1; a 5.092, b 9.990, c 10.141, α 78.5, β 76.5, γ 77.3
Tb 2i 0.421 0.993 0.731
Pr 2i 0.605 0.488 0.774
Hf 2i 0.094 0.263 0.015
Hf 2i 0.883 0.234 0.483
F 2i 0.596 0.188 0.656
F 2i 0.212 0.378 0.825
F 2i 0.212 0.656 0.842
F 2i 0.640 0.136 0.411
F 2i 0.257 0.432 0.045
F 2i 0.604 0.396 0.413
F 2i 0.385 0.178 0.129
F 2i 0.886 0.385 0.594
F 2i 0.309 0.111 0.906
F 2i 0.060 0.908 0.868
F 2i 0.855 0.661 0.660
F 2i 0.775 0.283 0.916
F 2i 0.122 0.136 0.622
F 2i 0.154 0.077 0.387
Tb has 7 F at 2.19–2.26 Å; Pr has 7 F at 2.31–2.44 Å; Hf has 7 F at 2.02–2.13 Å.
By those neighbours, no two Tb share an anion; no two Pr share an anion; no two Hf share an anion. All the bonds between cations and anions together form a three-dimensional network.

A calculation below may use another cell or other axes, or relax the structure again.

## Thermal expansion and heat capacity of polymorph S71

The phonons here are calculated in the learned interatomic potential that was used for the structure search.

A harmonic crystal doesn't expand. A real one does because its frequencies change with strain, so that straining it can lower the phonons' free energy at the cost of some elastic energy. Two routes are taken. The first expands to first order about the static structure, which gives every direction. The second finds the least of the free energy over several volumes, which also gives the bulk modulus against temperature, but it keeps the static shape of the cell at each volume. Neither includes the change of frequency that the phonons' own amplitudes bring.

### Polymorph S71

The structure (P-1, 36 atoms) was taken from DFT and relaxed again in the learned potential, since phonons need a structure at rest in the forces that are used. Its volume went from 13.427 to 13.966 Å³ per atom, a change of 4.0%, and the furthest that an atom moved within the cell was 0.228 Å. The conventional cell is then a = 5.185, b = 10.214 and c = 10.196 Å, with α = 78.0°, β = 75.9° and γ = 76.6°.

The force constants come from moving each of the 36 atoms of the primitive cell by ±0.02 Å along three axes, in a supercell of 2916 atoms. On a mesh of 12×6×6 wave vectors, which avoids Γ, the frequencies reach 19.11 THz and average 8.03 THz. The lowest is 0.14 THz, so none is imaginary.

The mesh's modes are spread as follows, per atom of the crystal. Each mode is divided among the elements by their shares of its kinetic energy.

| Frequency (THz) | All | F | Pr | Tb | Hf |
| --- | --- | --- | --- | --- | --- |
| 0.00 to 0.64 | 0.0039 | 0.0011 | 0.0006 | 0.0007 | 0.0015 |
| 0.64 to 1.27 | 0.0309 | 0.0098 | 0.0051 | 0.0048 | 0.0111 |
| 1.27 to 1.91 | 0.0948 | 0.0377 | 0.0159 | 0.0122 | 0.0290 |
| 1.91 to 2.55 | 0.1705 | 0.0915 | 0.0191 | 0.0159 | 0.0440 |
| 2.55 to 3.19 | 0.2024 | 0.1241 | 0.0177 | 0.0168 | 0.0439 |
| 3.19 to 3.82 | 0.1719 | 0.1093 | 0.0206 | 0.0161 | 0.0260 |
| 3.82 to 4.46 | 0.1408 | 0.0902 | 0.0165 | 0.0185 | 0.0157 |
| 4.46 to 5.10 | 0.1678 | 0.1113 | 0.0145 | 0.0221 | 0.0200 |
| 5.10 to 5.73 | 0.1604 | 0.1039 | 0.0188 | 0.0210 | 0.0166 |
| 5.73 to 6.37 | 0.1118 | 0.0775 | 0.0109 | 0.0126 | 0.0107 |
| 6.37 to 7.01 | 0.1707 | 0.1410 | 0.0046 | 0.0068 | 0.0182 |
| 7.01 to 7.65 | 0.1496 | 0.1253 | 0.0035 | 0.0034 | 0.0173 |
| 7.65 to 8.28 | 0.1390 | 0.1201 | 0.0037 | 0.0027 | 0.0126 |
| 8.28 to 8.92 | 0.1403 | 0.1188 | 0.0037 | 0.0027 | 0.0150 |
| 8.92 to 9.56 | 0.1312 | 0.1098 | 0.0046 | 0.0029 | 0.0140 |
| 9.56 to 10.19 | 0.1713 | 0.1555 | 0.0033 | 0.0037 | 0.0088 |
| 10.19 to 10.83 | 0.0651 | 0.0596 | 0.0016 | 0.0011 | 0.0028 |
| 10.83 to 11.47 | 0.0135 | 0.0134 | 0.0000 | 0.0000 | 0.0001 |
| 11.47 to 12.11 | 0.0421 | 0.0414 | 0.0004 | 0.0000 | 0.0003 |
| 12.11 to 12.74 | 0.1134 | 0.1099 | 0.0003 | 0.0002 | 0.0029 |
| 12.74 to 13.38 | 0.1382 | 0.1324 | 0.0002 | 0.0003 | 0.0053 |
| 13.38 to 14.02 | 0.1187 | 0.1123 | 0.0001 | 0.0003 | 0.0060 |
| 14.02 to 14.66 | 0.1146 | 0.1092 | 0.0001 | 0.0005 | 0.0048 |
| 14.66 to 15.29 | 0.0157 | 0.0152 | 0.0000 | 0.0001 | 0.0004 |
| 15.29 to 15.93 | 0.0015 | 0.0014 | 0.0000 | 0.0000 | 0.0001 |
| 15.93 to 16.57 | 0.0341 | 0.0325 | 0.0001 | 0.0001 | 0.0014 |
| 16.57 to 17.20 | 0.0391 | 0.0366 | 0.0001 | 0.0002 | 0.0022 |
| 17.20 to 17.84 | 0.0358 | 0.0333 | 0.0001 | 0.0001 | 0.0022 |
| 17.84 to 18.48 | 0.0337 | 0.0333 | 0.0001 | 0.0001 | 0.0002 |
| 18.48 to 19.12 | 0.0774 | 0.0761 | 0.0004 | 0.0005 | 0.0003 |

#### Heat capacity and entropy

With x = hν/kT, a mode adds k·x²eˣ/(eˣ − 1)² to the heat capacity, k[x/(eˣ − 1) − ln(1 − e⁻ˣ)] to the entropy, and hν/2 + kT ln(1 − e⁻ˣ) to the free energy. These are averaged over the mesh, and given per atom. The mean square frequency is 85.94 THz², which corresponds to a Debye temperature of (h/k)·√(5⟨ν²⟩/3) = 574 K.

| T (K) | Free energy (meV) | Energy (meV) | Entropy (k) | Cv (k) | Cv (J/(g K)) |
| --- | --- | --- | --- | --- | --- |
| 0 | 49.84 | 49.84 | 0.0000 | 0.0000 | 0.0000 |
| 30 | 49.78 | 50.02 | 0.0950 | 0.2315 | 0.0375 |
| 40 | 49.66 | 50.29 | 0.1834 | 0.3924 | 0.0636 |
| 50 | 49.46 | 50.70 | 0.2886 | 0.5572 | 0.0904 |
| 75 | 48.52 | 52.33 | 0.5903 | 0.9511 | 0.1543 |
| 100 | 46.90 | 54.76 | 0.9126 | 1.2973 | 0.2104 |
| 125 | 44.58 | 57.88 | 1.2344 | 1.5882 | 0.2576 |
| 150 | 41.59 | 61.57 | 1.5458 | 1.8267 | 0.2963 |
| 200 | 33.66 | 70.24 | 2.1226 | 2.1749 | 0.3527 |
| 250 | 23.39 | 80.14 | 2.6340 | 2.4012 | 0.3894 |
| 300 | 11.05 | 90.83 | 3.0859 | 2.5511 | 0.4137 |
| 350 | −3.13 | 102.05 | 3.4873 | 2.6535 | 0.4303 |
| 400 | −18.94 | 113.65 | 3.8466 | 2.7256 | 0.4420 |
| 450 | −36.23 | 125.51 | 4.1708 | 2.7780 | 0.4505 |
| 500 | −54.84 | 137.57 | 4.4656 | 2.8170 | 0.4569 |
| 600 | −95.62 | 162.09 | 4.9843 | 2.8699 | 0.4654 |
| 700 | −140.53 | 186.97 | 5.4294 | 2.9030 | 0.4708 |
| 800 | −189.03 | 212.09 | 5.8186 | 2.9251 | 0.4744 |
| 900 | −240.69 | 237.37 | 6.1640 | 2.9404 | 0.4769 |
| 1000 | −295.17 | 262.76 | 6.4744 | 2.9515 | 0.4787 |

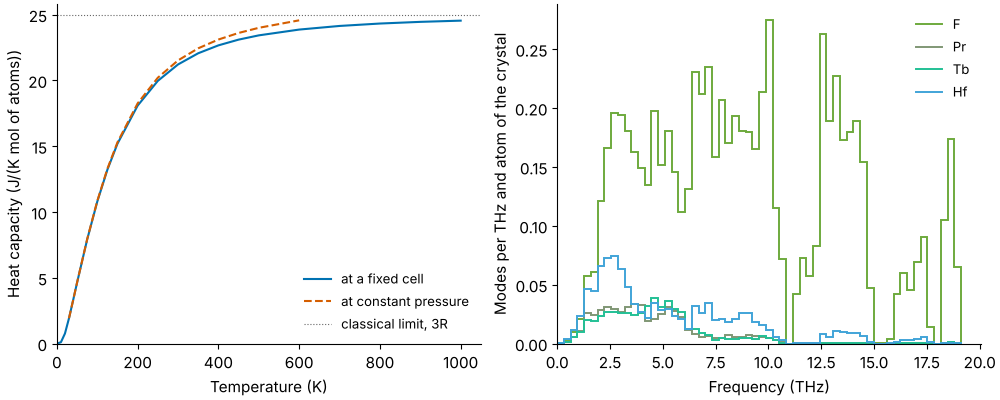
The lattice's heat capacity in S71 (left), and the density of the phonons from which it comes, divided among the elements by their shares of each mode's kinetic energy (right). The curve at constant pressure ends before the strain from warming passes 1.7% in the mean or 3% in one direction.

#### Stiffness

The cell was strained by ±0.6% in each of the six Voigt directions, with shears as engineering strains, and its atoms were relaxed each time. x, y and z are the Cartesian axes in which the conventional cell's unit vectors are a = (1.000, 0.007, 0.003), b = (0.224, 0.975, 0.001), c = (0.240, 0.158, 0.958). Stresses are in GPa, and positive in tension.

| Strain | xx | yy | zz | yz | xz | xy | Energy (meV/atom) | Largest shift (Å) |
| --- | --- | --- | --- | --- | --- | --- | --- | --- |
| +xx | 0.348 | 0.008 | 0.143 | −0.096 | −0.038 | 0.001 | 0.091 | 0.033 |
| −xx | −0.359 | −0.016 | −0.156 | 0.100 | 0.038 | −0.003 | 0.093 | 0.031 |
| +yy | 0.009 | 0.370 | 0.195 | 0.065 | 0.000 | −0.066 | 0.101 | 0.026 |
| −yy | −0.014 | −0.357 | −0.196 | −0.065 | 0.002 | 0.070 | 0.098 | 0.025 |
| +zz | 0.140 | 0.188 | 0.341 | 0.042 | 0.055 | −0.122 | 0.089 | 0.048 |
| −zz | −0.161 | −0.204 | −0.341 | −0.052 | −0.060 | 0.130 | 0.089 | 0.045 |
| +yz | −0.101 | 0.063 | 0.048 | 0.411 | −0.033 | −0.035 | 0.112 | 0.016 |
| −yz | 0.093 | −0.066 | −0.046 | −0.412 | 0.033 | 0.038 | 0.112 | 0.016 |
| +xz | −0.040 | −0.001 | 0.059 | −0.032 | 0.281 | −0.162 | 0.078 | 0.019 |
| −xz | 0.038 | 0.001 | −0.055 | 0.034 | −0.281 | 0.162 | 0.078 | 0.018 |
| +xy | 0.003 | −0.068 | −0.126 | −0.035 | −0.162 | 0.261 | 0.073 | 0.023 |
| −xy | −0.001 | 0.067 | 0.125 | 0.038 | 0.162 | −0.265 | 0.074 | 0.022 |

Each column of the stiffness is the difference between two such stresses over 0.012. So C₁₁ = (0.348 − (−0.359))/0.012 = 59.0 GPa. Making the matrix symmetric and giving it the relaxed structure's symmetry changes no entry by more than 0.1 GPa.

| C (GPa) | xx | yy | zz | yz | xz | xy |
| --- | --- | --- | --- | --- | --- | --- |
| xx | 59.0 | 1.9 | 25.0 | −16.2 | −6.4 | 0.3 |
| yy | 1.9 | 60.5 | 32.7 | 10.8 | −0.2 | −11.3 |
| zz | 25.0 | 32.7 | 56.9 | 7.8 | 9.6 | −21.0 |
| yz | −16.2 | 10.8 | 7.8 | 68.5 | −5.6 | −6.1 |
| xz | −6.4 | −0.2 | 9.6 | −5.6 | 46.8 | −27.0 |
| xy | 0.3 | −11.3 | −21.0 | −6.1 | −27.0 | 43.8 |

Its least eigenvalue is 13.4 GPa, so it resists every strain. Its inverse is the compliance S, and one over the sum of S's upper left nine entries is the static bulk modulus under even pressure, 27.9 GPa.

#### Grüneisen parameters

The force constants were calculated again in each of the twelve strained cells. A mode with eigenvector e and angular frequency ω then has γᵢ = −⟨e|∂D/∂εᵢ|e⟩/(2ω²) = −∂ln ω/∂εᵢ, where D is the dynamical matrix, and its volume parameter is the mean of γ along x, y and z. The optical modes at Γ are these. Modes within 0.005 THz share their mean. No separate long-range electric term is added to the phonons, so the splitting of longitudinal from transverse optical modes is missing at Γ and rough near it.

| Mode | THz | Mostly | γ xx | γ yy | γ zz | γ volume |
| --- | --- | --- | --- | --- | --- | --- |
| 4 | 1.23 | F 35% | 1.84 | 1.68 | −2.45 | 0.35 |
| 5 | 1.34 | F 77% | −4.32 | 3.39 | 16.76 | 5.28 |
| 6 | 1.90 | Hf 37% | −0.99 | 0.19 | 0.17 | −0.21 |
| 7 | 1.95 | F 75% | 7.78 | 5.78 | −2.58 | 3.66 |
| 8 | 1.98 | F 90% | −0.34 | 7.30 | 6.15 | 4.37 |
| 9 | 2.06 | F 54% | 2.05 | 1.48 | 0.53 | 1.35 |
| 10 | 2.32 | F 61% | −0.17 | 0.48 | 6.14 | 2.15 |
| 11 | 2.38 | F 57% | 1.39 | 2.22 | 2.26 | 1.96 |
| 12 | 2.39 | F 70% | 1.05 | 0.92 | −0.22 | 0.58 |
| 13 | 2.47 | F 82% | 2.22 | 3.19 | 1.82 | 2.41 |
| 14 | 2.60 | F 73% | 1.23 | 3.66 | 0.88 | 1.93 |
| 15 | 2.70 | F 67% | 3.05 | 2.51 | 0.11 | 1.89 |
| 16 | 2.81 | F 52% | 0.40 | 1.73 | 1.49 | 1.21 |
| 17 | 2.92 | F 66% | 0.50 | −0.01 | 0.63 | 0.37 |
| 18 | 2.98 | F 62% | 0.85 | 0.28 | 0.46 | 0.53 |
| 19 | 3.02 | F 77% | 5.91 | 3.20 | 0.22 | 3.11 |
| 20 | 3.25 | F 64% | 1.36 | 0.12 | 1.41 | 0.96 |
| 21 | 3.45 | F 55% | 1.36 | 1.60 | 1.05 | 1.34 |
| 22 | 3.47 | F 66% | 1.27 | 1.59 | 1.29 | 1.38 |
| 23 | 3.50 | F 66% | 1.52 | 1.88 | 1.29 | 1.56 |
| 24 | 3.62 | F 63% | 1.25 | 1.21 | −0.03 | 0.81 |
| 25 | 3.75 | F 34% | 0.16 | 1.24 | −0.40 | 0.33 |
| 26 | 3.90 | F 84% | −0.96 | 0.75 | 1.22 | 0.34 |
| 27 | 3.97 | F 53% | 0.53 | −0.47 | 0.22 | 0.09 |
| 28 | 4.06 | F 51% | 0.36 | 0.62 | −0.82 | 0.05 |
| 29 | 4.32 | F 65% | −0.18 | 0.80 | 0.53 | 0.38 |
| 30 | 4.32 | F 46% | −0.18 | 0.80 | 0.53 | 0.38 |
| 31 | 4.44 | F 76% | 2.72 | 3.21 | 2.05 | 2.66 |
| 32 | 4.61 | F 68% | 0.49 | 0.37 | 0.65 | 0.50 |
| 33 | 4.70 | F 66% | 0.86 | 0.87 | 0.90 | 0.87 |
| 34 | 4.75 | F 67% | 1.22 | 1.35 | 1.46 | 1.34 |
| 35 | 4.88 | F 47% | 0.24 | 0.67 | 1.32 | 0.74 |
| 36 | 5.14 | F 57% | 1.06 | 1.04 | 0.43 | 0.84 |
| 37 | 5.29 | F 64% | 1.42 | 1.35 | 2.48 | 1.75 |
| 38 | 5.34 | F 57% | 0.29 | 0.03 | 1.44 | 0.59 |
| 39 | 5.40 | F 67% | 0.36 | 0.18 | 1.09 | 0.54 |
| 40 | 5.51 | F 54% | 0.81 | 0.56 | 0.28 | 0.55 |
| 41 | 5.61 | F 54% | 1.14 | 0.77 | 0.59 | 0.83 |
| 42 | 5.72 | F 65% | 0.84 | 1.17 | 1.45 | 1.15 |
| 43 | 5.83 | F 63% | 1.37 | 1.46 | 0.69 | 1.17 |
| 44 | 5.88 | F 61% | 0.69 | 0.90 | 0.12 | 0.57 |
| 45 | 6.36 | F 50% | 0.20 | −0.48 | −0.48 | −0.26 |
| 46 | 6.44 | F 82% | −0.46 | −0.83 | 0.15 | −0.38 |
| 47 | 6.49 | F 90% | 0.42 | −0.19 | −0.33 | −0.03 |
| 48 | 6.61 | F 92% | 0.63 | 0.66 | 0.00 | 0.43 |
| 49 | 6.79 | F 92% | 1.40 | 0.12 | −0.23 | 0.43 |
| 50 | 6.83 | F 71% | 0.18 | 0.34 | 0.50 | 0.34 |
| 51 | 6.88 | F 92% | 0.95 | 0.05 | −0.30 | 0.24 |
| 52 | 7.05 | F 85% | 0.11 | 0.66 | 0.74 | 0.50 |
| 53 | 7.10 | F 83% | 0.46 | 1.10 | 0.44 | 0.67 |
| 54 | 7.10 | F 55% | 0.10 | 0.65 | 0.52 | 0.43 |
| 55 | 7.38 | F 92% | 0.67 | 0.55 | 0.30 | 0.51 |
| 56 | 7.44 | F 83% | 0.41 | 0.80 | 0.82 | 0.68 |
| 57 | 7.44 | F 82% | 0.41 | 0.80 | 0.82 | 0.68 |
| 58 | 7.67 | F 92% | 0.75 | 0.28 | 0.86 | 0.63 |
| 59 | 7.70 | F 61% | 0.39 | 0.79 | 0.48 | 0.55 |
| 60 | 7.78 | F 82% | 0.66 | 1.02 | 0.48 | 0.72 |
| 61 | 7.88 | F 94% | 1.37 | 0.60 | −0.35 | 0.54 |
| 62 | 8.08 | F 83% | 0.86 | 1.34 | 0.93 | 1.04 |
| 63 | 8.24 | F 91% | 1.23 | 0.78 | 0.72 | 0.91 |
| 64 | 8.30 | F 84% | 0.70 | 0.39 | 0.58 | 0.56 |
| 65 | 8.42 | F 91% | 0.51 | 0.65 | 0.49 | 0.55 |
| 66 | 8.60 | F 88% | 0.16 | 0.91 | 0.54 | 0.54 |
| 67 | 8.67 | F 84% | 0.35 | 1.97 | 1.67 | 1.33 |
| 68 | 8.90 | F 88% | 0.65 | 0.44 | 0.48 | 0.52 |
| 69 | 9.09 | F 95% | 0.77 | 0.84 | 0.80 | 0.80 |
| 70 | 9.24 | F 70% | 0.61 | 0.54 | 0.59 | 0.58 |
| 71 | 9.46 | F 92% | 0.64 | 0.84 | 1.20 | 0.89 |
| 72 | 9.50 | F 83% | 0.68 | 0.68 | 0.59 | 0.65 |
| 73 | 9.62 | F 89% | 0.86 | 0.60 | 0.44 | 0.63 |
| 74 | 10.01 | F 95% | 0.94 | 0.58 | 0.59 | 0.70 |
| 75 | 10.07 | F 97% | 0.77 | 0.87 | 0.40 | 0.68 |
| 76 | 10.10 | F 94% | 0.55 | 0.34 | 1.01 | 0.63 |
| 77 | 10.18 | F 98% | 1.26 | 0.30 | 0.70 | 0.75 |
| 78 | 10.30 | F 92% | 0.83 | 0.89 | 0.76 | 0.83 |
| 79 | 10.34 | F 91% | 0.19 | 0.47 | 1.01 | 0.56 |
| 80 | 10.55 | F 88% | 0.19 | 0.38 | 0.76 | 0.45 |
| 81 | 11.42 | F 99% | −0.17 | 0.26 | 0.24 | 0.11 |
| 82 | 11.71 | F 98% | −0.12 | 0.30 | 0.01 | 0.06 |
| 83 | 12.21 | F 100% | 0.67 | 0.85 | 0.98 | 0.84 |
| 84 | 12.42 | F 98% | 0.31 | 0.98 | 1.05 | 0.78 |
| 85 | 12.59 | F 96% | −0.10 | 0.16 | 0.50 | 0.18 |
| 86 | 12.60 | F 95% | 0.07 | 0.19 | 0.49 | 0.25 |
| 87 | 12.68 | F 98% | 0.07 | 0.52 | 0.59 | 0.39 |
| 88 | 12.91 | F 98% | 0.11 | −0.13 | 0.45 | 0.15 |
| 89 | 13.04 | F 96% | 0.05 | 0.33 | 0.38 | 0.25 |
| 90 | 13.14 | F 97% | 0.20 | 0.52 | 0.96 | 0.56 |
| 91 | 13.27 | F 94% | 0.22 | 0.54 | 0.96 | 0.57 |
| 92 | 13.31 | F 97% | 0.19 | 0.28 | 0.82 | 0.43 |
| 93 | 13.62 | F 93% | 0.35 | 0.39 | 0.66 | 0.47 |
| 94 | 13.71 | F 94% | 0.27 | 0.58 | 0.85 | 0.57 |
| 95 | 13.76 | F 96% | 0.20 | 0.43 | 0.73 | 0.45 |
| 96 | 13.92 | F 93% | 0.53 | 0.08 | 0.41 | 0.34 |
| 97 | 14.21 | F 96% | 0.93 | 0.22 | 0.11 | 0.42 |
| 98 | 14.35 | F 95% | 0.79 | 0.78 | 0.77 | 0.78 |
| 99 | 14.43 | F 96% | 1.01 | 0.70 | 0.72 | 0.81 |
| 100 | 14.53 | F 96% | 0.59 | 0.47 | 0.48 | 0.51 |
| 101 | 14.68 | F 97% | 0.65 | 0.51 | 0.81 | 0.66 |
| 102 | 16.43 | F 98% | 0.08 | 0.29 | 0.13 | 0.17 |
| 103 | 17.42 | F 92% | 0.02 | 0.03 | 0.21 | 0.09 |
| 104 | 17.61 | F 93% | 0.20 | 0.29 | 0.26 | 0.25 |
| 105 | 18.40 | F 98% | 0.28 | 0.17 | 0.25 | 0.23 |
| 106 | 18.69 | F 96% | 0.15 | 0.26 | 0.28 | 0.23 |
| 107 | 18.76 | F 97% | 0.42 | 0.08 | 0.32 | 0.27 |
| 108 | 19.12 | F 99% | 0.32 | 0.10 | 0.28 | 0.23 |

Over the whole mesh, with the branches numbered by frequency at each wave vector:

| Branch | Range (THz) | Mean γ | Its standard deviation | Heat capacity at 300 K (k) | Mostly |
| --- | --- | --- | --- | --- | --- |
| 1 | 0.14 to 1.59 | −0.49 | 1.05 | 0.997 | Hf 35% |
| 2 | 0.32 to 1.78 | 0.04 | 0.99 | 0.996 | Hf 34% |
| 3 | 0.36 to 1.92 | 0.64 | 1.15 | 0.995 | F 38% |
| 4 | 1.26 to 2.01 | 0.58 | 0.91 | 0.994 | F 40% |
| 5 | 1.37 to 2.18 | 0.88 | 1.15 | 0.993 | F 45% |
| 6 | 1.66 to 2.27 | 0.68 | 0.86 | 0.991 | F 46% |
| 7 | 1.82 to 2.37 | 0.77 | 0.94 | 0.990 | F 52% |
| 8 | 1.89 to 2.48 | 0.83 | 0.72 | 0.989 | F 53% |
| 9 | 2.04 to 2.56 | 0.85 | 0.66 | 0.988 | F 54% |
| 10 | 2.13 to 2.67 | 1.20 | 0.81 | 0.987 | F 58% |
| 11 | 2.25 to 2.76 | 1.21 | 0.63 | 0.986 | F 58% |
| 12 | 2.28 to 2.85 | 1.33 | 0.69 | 0.986 | F 61% |
| 13 | 2.39 to 2.91 | 1.26 | 0.67 | 0.985 | F 62% |
| 14 | 2.52 to 2.99 | 1.14 | 0.66 | 0.984 | F 60% |
| 15 | 2.56 to 3.10 | 0.91 | 0.66 | 0.983 | F 61% |
| 16 | 2.72 to 3.17 | 0.86 | 0.66 | 0.982 | F 64% |
| 17 | 2.81 to 3.26 | 0.81 | 0.57 | 0.981 | F 64% |
| 18 | 2.88 to 3.37 | 0.72 | 0.59 | 0.979 | F 62% |
| 19 | 2.99 to 3.43 | 0.95 | 0.64 | 0.978 | F 63% |
| 20 | 3.09 to 3.53 | 0.87 | 0.54 | 0.977 | F 63% |
| 21 | 3.15 to 3.63 | 0.90 | 0.49 | 0.976 | F 64% |
| 22 | 3.31 to 3.72 | 0.65 | 0.54 | 0.974 | F 64% |
| 23 | 3.41 to 3.87 | 0.74 | 0.55 | 0.972 | F 65% |
| 24 | 3.52 to 3.98 | 0.58 | 0.41 | 0.971 | F 66% |
| 25 | 3.63 to 4.09 | 0.49 | 0.32 | 0.969 | F 62% |
| 26 | 3.75 to 4.22 | 0.48 | 0.29 | 0.967 | F 66% |
| 27 | 3.89 to 4.36 | 0.55 | 0.27 | 0.965 | F 62% |
| 28 | 4.01 to 4.46 | 0.58 | 0.32 | 0.963 | F 59% |
| 29 | 4.22 to 4.54 | 0.90 | 0.42 | 0.960 | F 67% |
| 30 | 4.34 to 4.60 | 0.91 | 0.31 | 0.958 | F 69% |
| 31 | 4.43 to 4.72 | 0.90 | 0.30 | 0.957 | F 69% |
| 32 | 4.48 to 4.80 | 0.91 | 0.29 | 0.955 | F 68% |
| 33 | 4.61 to 4.90 | 0.80 | 0.30 | 0.953 | F 65% |
| 34 | 4.75 to 4.98 | 0.89 | 0.27 | 0.951 | F 64% |
| 35 | 4.81 to 5.12 | 0.90 | 0.26 | 0.949 | F 65% |
| 36 | 4.95 to 5.20 | 0.87 | 0.32 | 0.946 | F 64% |
| 37 | 5.10 to 5.33 | 0.88 | 0.24 | 0.944 | F 64% |
| 38 | 5.18 to 5.46 | 0.76 | 0.24 | 0.942 | F 66% |
| 39 | 5.26 to 5.53 | 0.78 | 0.24 | 0.940 | F 65% |
| 40 | 5.39 to 5.66 | 0.86 | 0.21 | 0.937 | F 65% |
| 41 | 5.56 to 5.78 | 1.00 | 0.20 | 0.934 | F 64% |
| 42 | 5.67 to 5.92 | 0.90 | 0.16 | 0.932 | F 63% |
| 43 | 5.75 to 6.07 | 0.90 | 0.25 | 0.928 | F 61% |
| 44 | 5.92 to 6.27 | 0.76 | 0.33 | 0.925 | F 66% |
| 45 | 6.12 to 6.47 | 0.13 | 0.31 | 0.919 | F 81% |
| 46 | 6.23 to 6.54 | 0.13 | 0.32 | 0.917 | F 84% |
| 47 | 6.31 to 6.64 | 0.26 | 0.26 | 0.915 | F 82% |
| 48 | 6.41 to 6.72 | 0.34 | 0.22 | 0.912 | F 81% |
| 49 | 6.47 to 6.80 | 0.38 | 0.18 | 0.910 | F 82% |
| 50 | 6.65 to 6.88 | 0.26 | 0.20 | 0.907 | F 84% |
| 51 | 6.78 to 7.07 | 0.31 | 0.17 | 0.904 | F 83% |
| 52 | 6.93 to 7.16 | 0.34 | 0.20 | 0.901 | F 85% |
| 53 | 7.01 to 7.24 | 0.40 | 0.16 | 0.898 | F 80% |
| 54 | 7.11 to 7.31 | 0.55 | 0.17 | 0.896 | F 84% |
| 55 | 7.23 to 7.43 | 0.59 | 0.12 | 0.893 | F 87% |
| 56 | 7.34 to 7.59 | 0.55 | 0.12 | 0.889 | F 84% |
| 57 | 7.48 to 7.73 | 0.51 | 0.17 | 0.885 | F 84% |
| 58 | 7.61 to 7.84 | 0.45 | 0.16 | 0.881 | F 88% |
| 59 | 7.68 to 8.01 | 0.58 | 0.14 | 0.879 | F 87% |
| 60 | 7.77 to 8.25 | 0.53 | 0.10 | 0.874 | F 86% |
| 61 | 7.86 to 8.37 | 0.58 | 0.13 | 0.870 | F 85% |
| 62 | 8.07 to 8.49 | 0.69 | 0.16 | 0.866 | F 86% |
| 63 | 8.22 to 8.63 | 0.68 | 0.15 | 0.862 | F 88% |
| 64 | 8.29 to 8.70 | 0.68 | 0.20 | 0.859 | F 85% |
| 65 | 8.41 to 8.87 | 0.75 | 0.17 | 0.855 | F 84% |
| 66 | 8.51 to 8.99 | 0.75 | 0.14 | 0.852 | F 82% |
| 67 | 8.68 to 9.05 | 0.77 | 0.17 | 0.848 | F 82% |
| 68 | 8.79 to 9.13 | 0.73 | 0.13 | 0.844 | F 83% |
| 69 | 8.93 to 9.27 | 0.74 | 0.13 | 0.840 | F 83% |
| 70 | 9.11 to 9.38 | 0.74 | 0.11 | 0.835 | F 82% |
| 71 | 9.29 to 9.59 | 0.77 | 0.10 | 0.830 | F 86% |
| 72 | 9.39 to 9.69 | 0.80 | 0.12 | 0.826 | F 87% |
| 73 | 9.56 to 9.82 | 0.85 | 0.14 | 0.822 | F 88% |
| 74 | 9.64 to 10.02 | 0.77 | 0.11 | 0.817 | F 90% |
| 75 | 9.72 to 10.11 | 0.77 | 0.11 | 0.815 | F 92% |
| 76 | 9.82 to 10.17 | 0.75 | 0.13 | 0.812 | F 92% |
| 77 | 9.90 to 10.23 | 0.74 | 0.09 | 0.810 | F 93% |
| 78 | 9.99 to 10.33 | 0.75 | 0.09 | 0.807 | F 92% |
| 79 | 10.23 to 10.49 | 0.54 | 0.05 | 0.800 | F 90% |
| 80 | 10.48 to 10.63 | 0.65 | 0.09 | 0.793 | F 92% |
| 81 | 11.42 to 11.56 | 0.10 | 0.03 | 0.760 | F 99% |
| 82 | 11.70 to 11.95 | 0.12 | 0.05 | 0.748 | F 98% |
| 83 | 12.15 to 12.45 | 0.72 | 0.09 | 0.732 | F 99% |
| 84 | 12.42 to 12.60 | 0.50 | 0.17 | 0.724 | F 97% |
| 85 | 12.53 to 12.69 | 0.33 | 0.12 | 0.721 | F 96% |
| 86 | 12.58 to 12.80 | 0.36 | 0.09 | 0.718 | F 97% |
| 87 | 12.66 to 12.89 | 0.24 | 0.09 | 0.714 | F 97% |
| 88 | 12.86 to 13.07 | 0.28 | 0.12 | 0.708 | F 97% |
| 89 | 12.99 to 13.18 | 0.39 | 0.08 | 0.703 | F 96% |
| 90 | 13.09 to 13.25 | 0.40 | 0.10 | 0.699 | F 95% |
| 91 | 13.21 to 13.40 | 0.52 | 0.08 | 0.694 | F 95% |
| 92 | 13.32 to 13.59 | 0.47 | 0.05 | 0.690 | F 95% |
| 93 | 13.50 to 13.73 | 0.46 | 0.05 | 0.683 | F 94% |
| 94 | 13.62 to 13.82 | 0.52 | 0.06 | 0.679 | F 94% |
| 95 | 13.79 to 14.02 | 0.46 | 0.07 | 0.673 | F 95% |
| 96 | 13.93 to 14.20 | 0.41 | 0.07 | 0.667 | F 95% |
| 97 | 14.11 to 14.33 | 0.63 | 0.12 | 0.662 | F 95% |
| 98 | 14.19 to 14.43 | 0.72 | 0.06 | 0.658 | F 95% |
| 99 | 14.40 to 14.60 | 0.66 | 0.05 | 0.650 | F 95% |
| 100 | 14.61 to 14.69 | 0.67 | 0.02 | 0.645 | F 97% |
| 101 | 14.68 to 16.70 | 0.17 | 0.12 | 0.589 | F 94% |
| 102 | 16.23 to 17.14 | 0.16 | 0.06 | 0.571 | F 94% |
| 103 | 16.89 to 17.42 | 0.25 | 0.06 | 0.553 | F 94% |
| 104 | 17.26 to 17.62 | 0.31 | 0.05 | 0.542 | F 93% |
| 105 | 18.24 to 18.55 | 0.22 | 0.02 | 0.510 | F 99% |
| 106 | 18.37 to 18.72 | 0.24 | 0.03 | 0.504 | F 98% |
| 107 | 18.48 to 18.84 | 0.28 | 0.03 | 0.499 | F 98% |
| 108 | 18.67 to 19.11 | 0.25 | 0.02 | 0.492 | F 99% |

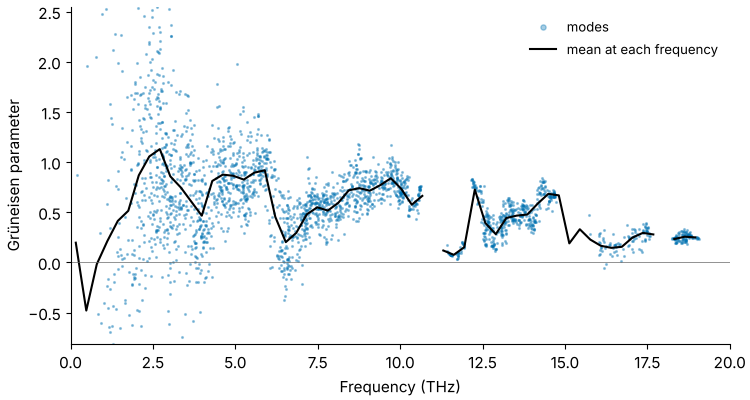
The volume Grüneisen parameters of 2,500 modes of S71 picked at random from the mesh, of which 26 lie outside the plot. A positive one softens as the crystal swells. Modes with a negative one hold 5.2% of the heat capacity at 300 K.

#### Expansion to first order

Warming at a fixed cell builds up a thermal pressure, positive in compression, whose slope with temperature is Σ c·γᵢ/V over the modes, where c is a mode's heat capacity. Letting the cell yield turns that into α = S·Σ c·γ/V. At 300 K, Cv = 2.5511 k per atom and V = 13.966 Å³ per atom, so Cv/V = 2.5219 MPa/K.

| Direction | γ, weighted by heat capacity | Thermal pressure's slope (MPa/K) | α (10⁻⁶/K) |
| --- | --- | --- | --- |
| xx | 0.736 | 1.857 | 42.12 |
| yy | 0.661 | 1.666 | 35.08 |
| zz | 0.519 | 1.310 | −14.36 |
| yz | 0.088 | 0.222 | 12.61 |
| xz | 0.008 | 0.021 | 20.98 |
| xy | 0.020 | 0.050 | 17.72 |

The first three add up to a volume coefficient of 62.8×10⁻⁶/K, and the shears are engineering strains. The tensor's principal values are −16.7, 29.1, 50.4×10⁻⁶/K. Zero-point motion alone swells the static cell by 1.05% in volume. The heat capacity at constant pressure adds T·V·α·C·α, which is 0.0370 k per atom at 300 K.

| T (K) | γ = αBV/Cv | α along a (10⁻⁶/K) | along b | along c | α volume | Volume over the static one (%) | Cp (J/(K mol of atoms)) |
| --- | --- | --- | --- | --- | --- | --- | --- |
| 30 | 1.003 | 9.25 | 7.37 | −4.23 | 8.22 | 1.056 | 1.926 |
| 40 | 0.993 | 14.11 | 11.69 | −5.81 | 13.80 | 1.067 | 3.266 |
| 50 | 0.965 | 18.35 | 15.48 | −6.90 | 19.03 | 1.083 | 4.639 |
| 75 | 0.892 | 26.24 | 22.72 | −7.93 | 30.06 | 1.145 | 7.931 |
| 100 | 0.839 | 31.36 | 27.71 | −7.61 | 38.53 | 1.231 | 10.832 |
| 125 | 0.800 | 34.72 | 31.18 | −6.78 | 44.97 | 1.336 | 13.278 |
| 150 | 0.771 | 37.02 | 33.62 | −5.86 | 49.85 | 1.455 | 15.292 |
| 200 | 0.732 | 39.81 | 36.64 | −4.30 | 56.41 | 1.722 | 18.254 |
| 250 | 0.710 | 41.37 | 38.32 | −3.22 | 60.35 | 2.014 | 20.204 |
| 300 | 0.695 | 42.31 | 39.33 | −2.50 | 62.83 | 2.323 | 21.519 |
| 350 | 0.686 | 42.92 | 39.98 | −2.01 | 64.48 | 2.641 | 22.437 |
| 400 | 0.680 | 43.33 | 40.41 | −1.66 | 65.61 | 2.967 | 23.104 |
| 450 | 0.675 | 43.63 | 40.72 | −1.41 | 66.43 | 3.297 | 23.605 |
| 500 | 0.672 | 43.84 | 40.95 | −1.22 | 67.03 | 3.631 | 23.995 |
| 600 | 0.667 | 44.13 | 41.24 | −0.97 | 67.83 | 4.305 | 24.564 |

Under 30 K the mesh is too coarse for the few modes that count. By 700 K the strain from warming has passed 1.7% in the mean or 3% in one direction, and a theory of first order gives no value.

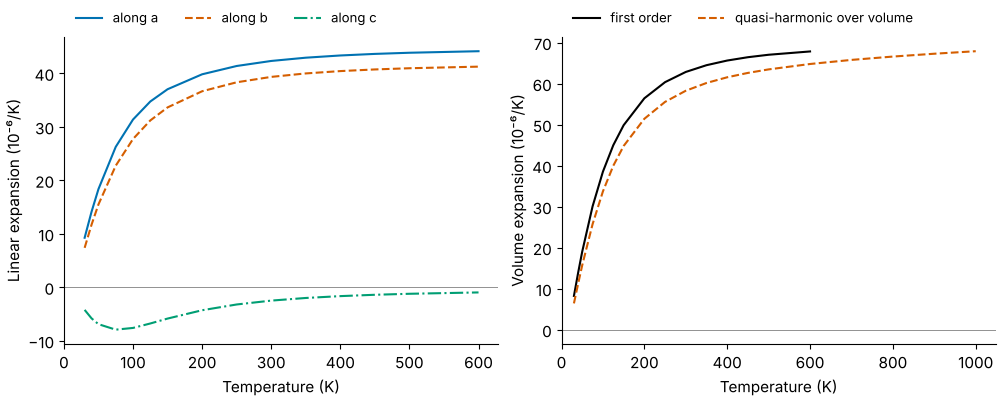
The coefficients of thermal expansion of S71, along the conventional cell's axes to first order (left) and of its volume (right). The first-order curves end before the strain from warming passes 1.7% in the mean or 3% in one direction. The quasi-harmonic curve ends where its least free energy leaves the volumes in the fit, or at 1,000 K.

#### The quasi-harmonic approximation over volume

At each of these volumes the cell's shape and the atoms were relaxed in the static potential, and the phonons were calculated again. Energies are in meV per atom, the static one being measured from the static minimum.

| Change (%) | Volume (Å³/atom) | Static energy | Static pressure (GPa) | Lowest mode (THz) | Mean (THz) | Phonons' free energy at 0 K | 300 K | 600 K | 900 K | In the fit |
| --- | --- | --- | --- | --- | --- | --- | --- | --- | --- | --- |
| −3.5 | 13.478 | 1.56 | 1.050 | 0.18 | 8.183 | 50.76 | 12.97 | −92.07 | −235.46 | yes |
| −2.0 | 13.687 | 0.50 | 0.573 | 0.17 | 8.114 | 50.34 | 12.06 | −93.76 | −237.95 | yes |
| −1.0 | 13.827 | 0.12 | 0.284 | 0.17 | 8.077 | 50.11 | 11.65 | −94.50 | −239.03 | yes |
| 0.0 | 13.966 | 0.00 | 0.000 | 0.14 | 8.035 | 49.84 | 11.05 | −95.62 | −240.69 | yes |
| 1.0 | 14.106 | 0.12 | −0.272 | 0.12 | 7.995 | 49.60 | 10.52 | −96.59 | −242.12 | yes |
| 2.0 | 14.246 | 0.47 | −0.538 | 0.12 | 7.958 | 49.37 | 10.04 | −97.48 | −243.43 | yes |
| 3.5 | 14.455 | 1.42 | −0.913 | 0.14 | 7.903 | 49.02 | 9.33 | −98.78 | −245.36 | yes |
| 5.0 | 14.665 | 2.85 | −1.259 | 0.17 | 7.849 | 48.69 | 8.62 | −100.09 | −247.28 | yes |
| 7.0 | 14.944 | 5.40 | −1.653 | 0.18 | 7.780 | 48.26 | 7.56 | −102.08 | −250.23 | yes |
| 9.5 | 15.293 | 7.99 | −2.099 | 0.25 | 7.709 | 47.82 | 6.68 | −103.67 | −252.57 | no |

Modes that are imaginary or under 0.1 THz are left out of the sums, and take their entropy with them. So the fit uses the longest run of volumes round the static one in which a real lowest mode keeps a third of its frequency, the share that is left out changes by under 0.05%, the cell relaxed, and the results lie on smooth curves.

The static energy is fitted by a third-order Birch–Murnaghan curve, which gives the calculated pressures within 0.03 GPa, and the phonons' free energy by a parabola, which misses it at 300 K by at most 0.067 meV per atom. Their sum F is least at the equilibrium volume. There B = V·∂²F/∂V², α = (∂s/∂V)/B with s the entropy, and Cp = Cv + T·V·B·α².

| T (K) | Volume (Å³/atom) | B (GPa) | α volume (10⁻⁶/K) | The same to first order | Cp (J/(K mol of atoms)) |
| --- | --- | --- | --- | --- | --- |
| 0 | 14.1060 | 27.7 | 0.0 | 0.0 | 0.000 |
| 50 | 14.1097 | 27.6 | 15.7 | 19.0 | 4.685 |
| 75 | 14.1174 | 27.5 | 25.7 | 30.1 | 7.985 |
| 100 | 14.1277 | 27.4 | 33.7 | 38.5 | 10.886 |
| 125 | 14.1409 | 27.3 | 40.0 | 45.0 | 13.328 |
| 150 | 14.1559 | 27.2 | 44.8 | 49.9 | 15.334 |
| 200 | 14.1900 | 27.0 | 51.4 | 56.4 | 18.277 |
| 250 | 14.2281 | 26.8 | 55.5 | 60.3 | 20.207 |
| 300 | 14.2688 | 26.6 | 58.3 | 62.8 | 21.502 |
| 350 | 14.3113 | 26.4 | 60.1 | 64.5 | 22.403 |
| 400 | 14.3550 | 26.2 | 61.5 | 65.6 | 23.053 |
| 450 | 14.3993 | 26.0 | 62.6 | 66.4 | 23.538 |
| 500 | 14.4448 | 25.8 | 63.5 | 67.0 | 23.913 |
| 600 | 14.5379 | 25.4 | 64.8 | 67.8 | 24.456 |
| 700 | 14.6332 | 25.0 | 65.8 | none | 24.834 |
| 800 | 14.7304 | 24.6 | 66.6 | none | 25.122 |
| 900 | 14.8290 | 24.3 | 67.3 | none | 25.354 |
| 1000 | 14.9298 | 23.9 | 67.9 | none | 25.552 |

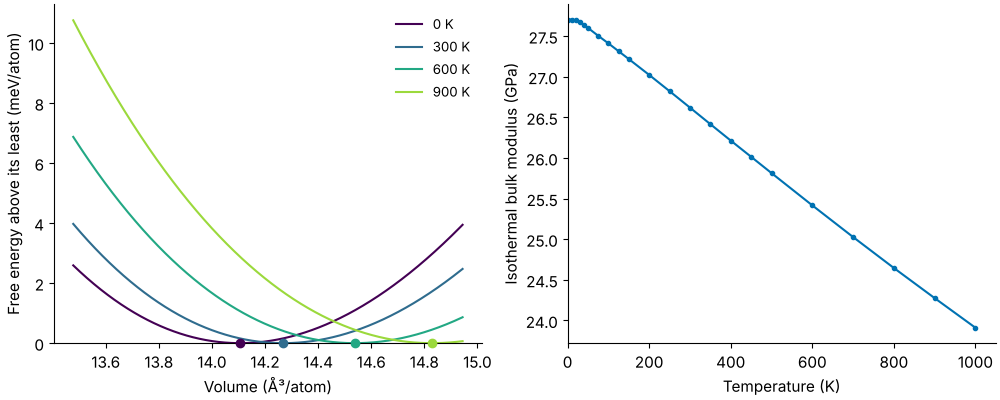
The fitted quasi-harmonic free energy of S71 against volume, each curve measured from its own lowest value, with a dot on each minimum that lies inside the range (left). The bulk modulus is the curvature at the minimum (right).

#### Error bars

The first-order calculation was repeated with a supercell of 1260 atoms, a mesh of 8×4×4 and strains of ±1.0%. Its lowest mode is 0.32 THz. At 300 K the two runs give the following.

| Run | α along a (10⁻⁶/K) | along b | along c | α volume | γ = αBV/Cv | Static B (GPa) | Cp (J/(K mol of atoms)) | Entropy (J/(K mol of atoms)) |
| --- | --- | --- | --- | --- | --- | --- | --- | --- |
| Main | 42.31 | 39.33 | −2.50 | 62.83 | 0.70 | 27.91 | 21.52 | 25.66 |
| Repeated | 29.88 | 35.16 | 4.44 | 56.34 | 0.62 | 27.85 | 21.44 | 25.66 |

The fit over volume was repeated without an outer volume.

| Fit | B (GPa) | α volume (10⁻⁶/K) |
| --- | --- | --- |
| All volumes | 26.62 | 58.25 |
| Without the smallest | 26.14 | 58.68 |
| Without the largest | 27.77 | 53.84 |

| Value | Source | Arithmetic | Change |
| --- | --- | --- | --- |
| Volume expansion, first order (10⁻⁶/K) | supercell, mesh and strain | 56.34 − 62.83 | −6.49 |
| Volume expansion, first order (10⁻⁶/K) | the two theories | 58.25 − 62.83 | −4.58 |
| Volume expansion, quasi-harmonic over volume (10⁻⁶/K) | the two theories | 62.83 − 58.25 | 4.58 |
| Volume expansion, quasi-harmonic over volume (10⁻⁶/K) | the fit's range | 53.84 − 58.25 | −4.41 |
| Grüneisen parameter, αBV/Cv | supercell, mesh and strain | 0.62 − 0.70 | −0.08 |
| Grüneisen parameter, αBV/Cv | the two theories | −4.58 × 0.0111, which is BV/Cv in 10⁶ K | −0.05 |
| Cp (J/(K mol of atoms)) | supercell, mesh and strain | 21.44 − 21.52 | −0.08 |
| Cp (J/(K mol of atoms)) | the expansion's bar | 2 × 7.94/96.18 × 0.31, which is Cp − Cv; 96.18 is the sum of the principal expansions without their signs | 0.05 |
| Vibrational entropy (J/(K mol of atoms)) | supercell, mesh and strain | 25.66 − 25.66 | 0.00 |
| Static bulk modulus (GPa) | supercell, mesh and strain | 27.85 − 27.91 | −0.06 |
| Bulk modulus, quasi-harmonic over volume (GPa) | the fit's range | 27.77 − 26.62 | 1.15 |

A value's bar is the root of the sum of the squares of its changes, and at least one in the last place that is printed.

### The polymorph's values

| At 300 K | Value | Error bar | The bar covers |
| --- | --- | --- | --- |
| Volume expansion, first order (10⁻⁶/K) | 62.8 | ±7.9 | supercell, mesh and strain; the two theories |
| Volume expansion, quasi-harmonic over volume (10⁻⁶/K) | 58.3 | ±6.4 | the two theories; the fit's range |
| Grüneisen parameter, αBV/Cv | 0.70 | ±0.09 | supercell, mesh and strain; the two theories |
| Cp (J/(K mol of atoms)) | 21.52 | ±0.09 | supercell, mesh and strain; the expansion's bar |
| Vibrational entropy (J/(K mol of atoms)) | 25.66 | ±0.01 | supercell, mesh and strain |
| Static bulk modulus (GPa) | 27.9 | ±0.1 | supercell, mesh and strain |
| Bulk modulus, quasi-harmonic over volume (GPa) | 26.6 | ±1.1 | the fit's range |
| Cp (J/(g K)) | 0.420 | ±0.002 | supercell, mesh and strain; the expansion's bar |
| Debye temperature of the hot limit, from the mean square frequency (K) | 574 | not calculated | nothing |

The linear expansion of S71 at 300 K, to first order and in 10⁻⁶/K, is:

| Run | Along a | Along b | Along c | Least principal value | Middle | Greatest |
| --- | --- | --- | --- | --- | --- | --- |
| Main | 42.3 | 39.3 | −2.5 | −16.7 | 29.1 | 50.4 |
| Repeated with other settings | 29.9 | 35.2 | 4.4 | −6.7 | 21.4 | 41.7 |

No bar covers anharmonicity beyond the quasi-harmonic level or the functional's error. No separate long-range electric term is added to the phonons, so the splitting of longitudinal from transverse optical modes is missing at Γ and rough near it. Values above room temperature assume that the phase survives.

## Thermal conductivity of the lattice of polymorph S71

The phonons here are calculated in the learned interatomic potential that was used for the structure search.

Phonons carry heat in two ways. Each mode travels as a particle until it is scattered, which gives κ = Σ c·v·v·τ/V from its heat capacity c, group velocity v and lifetime τ. Where branches lie closer together than their widths, heat also passes between them like a wave. That second part, the coherence, comes from the terms of the Green–Kubo formula that join two different branches at one wave vector, each weighted by a Lorentzian of their difference in frequency with the sum of their widths. It is negligible in simple crystals, but its share grows with temperature, and it can dominate in large or soft cells. Both need the modes' widths, and so the cubic part of the energy.

### Polymorph S71

The structure (36 atoms in the primitive cell) is at rest in the potential, and its harmonic constants come from a supercell of 2916 atoms.

#### How anharmonic it is

Six supercells were drawn at each temperature from the harmonic phonons' own distribution of displacements, with zero-point motion and without modes under 0.3 THz. The measure is the rms of the force that the harmonic constants miss, over the rms of the whole force. The test's supercell is smaller than the phonons', and has harmonic constants of its own. Perturbation theory is taken here to be rough where that passes 0.4.

| T (K) | All atoms | F | Pr | Tb | Hf |
| --- | --- | --- | --- | --- | --- |
| 100 | 0.182 | 0.165 | 0.192 | 0.189 | 0.210 |
| 300 | 0.252 | 0.251 | 0.253 | 0.254 | 0.254 |
| 600 | 0.365 | 0.374 | 0.355 | 0.383 | 0.343 |

#### Third-order force constants

Each atom of the primitive cell was moved by ±0.03 Å along each axis, together with each atom within 5.36 Å of it, in a supercell of 108 atoms. That took 61,632 supercells. From the force F on a third atom, Φ = −[F(+,+) − F(+,−) − F(−,+) + F(−,−)]/(4h²), where h is the step. The constants were kept for the 42,468 ordered sets of three atoms, the first in the primitive cell, that all lie within that range of one another. They should not depend on the order of the three, and averaging over the orders changed them by 0.48%. They should also sum to zero over any one atom, since moving the whole crystal costs nothing. The cut-off breaks that rule slightly, and restoring it changed them by 1.42%.

#### Widths

A mode decays into two others, or merges with one, at a rate given by the golden rule, and its width is that rate over 2π. The sum runs over a mesh of 144 wave vectors, of which 74 are distinct, with tetrahedra for the conservation of energy. Natural isotopes add a width that doesn't depend on temperature. Widths here are full widths in THz, and a lifetime is τ = 1/(2π × width). These are the optical modes at Γ. The rule fails for a mode that is wider than its frequency, and overstates the isotopes' width in a flat branch. No separate long-range electric term is added to the phonons, so the splitting of longitudinal from transverse optical modes is missing at Γ and rough near it.

| Mode | THz | Width at 100 K | 300 K | 600 K | From isotopes | Lifetime at 300 K (ps) |
| --- | --- | --- | --- | --- | --- | --- |
| 4 | 1.23 | 0.0302 | 0.1100 | 0.2256 | 0.0000 | 1.45 |
| 5 | 1.34 | 0.0595 | 0.2104 | 0.4290 | 0.0000 | 0.756 |
| 6 | 1.90 | 0.0177 | 0.0657 | 0.1350 | 0.0000 | 2.42 |
| 7 | 1.95 | 0.0388 | 0.1467 | 0.3017 | 0.0000 | 1.08 |
| 8 | 1.98 | 0.0474 | 0.1764 | 0.3617 | 0.0000 | 0.902 |
| 9 | 2.06 | 0.0221 | 0.0855 | 0.1766 | 0.0000 | 1.86 |
| 10 | 2.32 | 0.0302 | 0.1145 | 0.2352 | 0.0000 | 1.39 |
| 11 | 2.38 | 0.0354 | 0.1316 | 0.2701 | 0.0000 | 1.21 |
| 12 | 2.39 | 0.0216 | 0.0865 | 0.1793 | 0.0000 | 1.84 |
| 13 | 2.47 | 0.0464 | 0.1713 | 0.3512 | 0.0000 | 0.929 |
| 14 | 2.60 | 0.0398 | 0.1508 | 0.3104 | 0.0000 | 1.06 |
| 15 | 2.70 | 0.0307 | 0.1190 | 0.2459 | 0.0000 | 1.34 |
| 16 | 2.81 | 0.0339 | 0.1201 | 0.2462 | 0.0001 | 1.32 |
| 17 | 2.92 | 0.0341 | 0.1258 | 0.2591 | 0.0000 | 1.27 |
| 18 | 2.98 | 0.0316 | 0.1199 | 0.2478 | 0.0000 | 1.33 |
| 19 | 3.02 | 0.0485 | 0.1733 | 0.3545 | 0.0000 | 0.918 |
| 20 | 3.25 | 0.0460 | 0.1705 | 0.3520 | 0.0000 | 0.933 |
| 21 | 3.45 | 0.0429 | 0.1558 | 0.3210 | 0.0000 | 1.02 |
| 22 | 3.47 | 0.0544 | 0.1930 | 0.3957 | 0.0000 | 0.825 |
| 23 | 3.50 | 0.0399 | 0.1426 | 0.2940 | 0.0000 | 1.12 |
| 24 | 3.62 | 0.0581 | 0.2042 | 0.4199 | 0.0000 | 0.779 |
| 25 | 3.75 | 0.0373 | 0.1407 | 0.2924 | 0.0000 | 1.13 |
| 26 | 3.90 | 0.0498 | 0.1777 | 0.3653 | 0.0000 | 0.896 |
| 27 | 3.97 | 0.0548 | 0.1952 | 0.4053 | 0.0000 | 0.815 |
| 28 | 4.06 | 0.0536 | 0.1880 | 0.3874 | 0.0000 | 0.847 |
| 29 | 4.32 | 0.0554 | 0.1972 | 0.4073 | 0.0000 | 0.807 |
| 30 | 4.32 | 0.0480 | 0.1741 | 0.3617 | 0.0000 | 0.914 |
| 31 | 4.44 | 0.1177 | 0.3727 | 0.7569 | 0.0000 | 0.427 |
| 32 | 4.61 | 0.0585 | 0.2030 | 0.4199 | 0.0000 | 0.784 |
| 33 | 4.70 | 0.0993 | 0.3248 | 0.6654 | 0.0000 | 0.490 |
| 34 | 4.75 | 0.0764 | 0.2686 | 0.5573 | 0.0000 | 0.592 |
| 35 | 4.88 | 0.0626 | 0.2170 | 0.4499 | 0.0001 | 0.733 |
| 36 | 5.14 | 0.0905 | 0.3009 | 0.6195 | 0.0001 | 0.529 |
| 37 | 5.29 | 0.1242 | 0.3912 | 0.7987 | 0.0000 | 0.407 |
| 38 | 5.34 | 0.0629 | 0.2202 | 0.4549 | 0.0000 | 0.723 |
| 39 | 5.40 | 0.0767 | 0.2618 | 0.5379 | 0.0000 | 0.608 |
| 40 | 5.51 | 0.0892 | 0.2802 | 0.5696 | 0.0000 | 0.568 |
| 41 | 5.61 | 0.0678 | 0.2210 | 0.4518 | 0.0000 | 0.720 |
| 42 | 5.72 | 0.1077 | 0.3488 | 0.7145 | 0.0001 | 0.456 |
| 43 | 5.83 | 0.0802 | 0.2712 | 0.5602 | 0.0000 | 0.587 |
| 44 | 5.88 | 0.0968 | 0.3123 | 0.6372 | 0.0000 | 0.510 |
| 45 | 6.36 | 0.0564 | 0.1908 | 0.3923 | 0.0002 | 0.834 |
| 46 | 6.44 | 0.0698 | 0.2283 | 0.4677 | 0.0001 | 0.697 |
| 47 | 6.49 | 0.0834 | 0.2613 | 0.5309 | 0.0000 | 0.609 |
| 48 | 6.61 | 0.0772 | 0.2380 | 0.4824 | 0.0000 | 0.669 |
| 49 | 6.79 | 0.0790 | 0.2653 | 0.5452 | 0.0000 | 0.600 |
| 50 | 6.83 | 0.0863 | 0.2672 | 0.5445 | 0.0001 | 0.596 |
| 51 | 6.88 | 0.0827 | 0.2552 | 0.5181 | 0.0000 | 0.624 |
| 52 | 7.05 | 0.0811 | 0.2592 | 0.5289 | 0.0001 | 0.614 |
| 53 | 7.10 | 0.0757 | 0.2369 | 0.4824 | 0.0001 | 0.671 |
| 54 | 7.10 | 0.0789 | 0.2459 | 0.5006 | 0.0003 | 0.647 |
| 55 | 7.38 | 0.0864 | 0.2626 | 0.5316 | 0.0000 | 0.606 |
| 56 | 7.44 | 0.0871 | 0.2710 | 0.5507 | 0.0001 | 0.587 |
| 57 | 7.44 | 0.0927 | 0.2863 | 0.5811 | 0.0001 | 0.556 |
| 58 | 7.67 | 0.0938 | 0.3070 | 0.6283 | 0.0000 | 0.518 |
| 59 | 7.70 | 0.0875 | 0.2694 | 0.5472 | 0.0002 | 0.590 |
| 60 | 7.78 | 0.0911 | 0.2758 | 0.5592 | 0.0000 | 0.577 |
| 61 | 7.88 | 0.0875 | 0.2795 | 0.5706 | 0.0000 | 0.569 |
| 62 | 8.08 | 0.0976 | 0.3051 | 0.6216 | 0.0000 | 0.522 |
| 63 | 8.24 | 0.0845 | 0.2516 | 0.5097 | 0.0000 | 0.633 |
| 64 | 8.30 | 0.0994 | 0.3118 | 0.6366 | 0.0000 | 0.510 |
| 65 | 8.42 | 0.0953 | 0.3097 | 0.6347 | 0.0000 | 0.514 |
| 66 | 8.60 | 0.0797 | 0.2433 | 0.4971 | 0.0001 | 0.654 |
| 67 | 8.67 | 0.1038 | 0.3060 | 0.6193 | 0.0001 | 0.520 |
| 68 | 8.90 | 0.0851 | 0.2606 | 0.5305 | 0.0001 | 0.610 |
| 69 | 9.09 | 0.0873 | 0.2564 | 0.5193 | 0.0000 | 0.621 |
| 70 | 9.24 | 0.0902 | 0.2623 | 0.5303 | 0.0001 | 0.606 |
| 71 | 9.46 | 0.1074 | 0.3042 | 0.6122 | 0.0000 | 0.523 |
| 72 | 9.50 | 0.0795 | 0.2306 | 0.4650 | 0.0001 | 0.690 |
| 73 | 9.62 | 0.0900 | 0.2614 | 0.5282 | 0.0000 | 0.609 |
| 74 | 10.01 | 0.1276 | 0.3727 | 0.7515 | 0.0000 | 0.427 |
| 75 | 10.07 | 0.0811 | 0.2364 | 0.4791 | 0.0000 | 0.673 |
| 76 | 10.10 | 0.0881 | 0.2435 | 0.4881 | 0.0000 | 0.654 |
| 77 | 10.18 | 0.0928 | 0.2487 | 0.4954 | 0.0000 | 0.640 |
| 78 | 10.30 | 0.0978 | 0.2648 | 0.5289 | 0.0000 | 0.601 |
| 79 | 10.34 | 0.1373 | 0.3996 | 0.8073 | 0.0000 | 0.398 |
| 80 | 10.55 | 0.0991 | 0.2804 | 0.5634 | 0.0000 | 0.567 |
| 81 | 11.42 | 0.1840 | 0.4902 | 0.9761 | 0.0000 | 0.325 |
| 82 | 11.71 | 0.1925 | 0.4845 | 0.9565 | 0.0000 | 0.328 |
| 83 | 12.21 | 0.1725 | 0.4760 | 0.9580 | 0.0000 | 0.334 |
| 84 | 12.42 | 0.1635 | 0.4097 | 0.8116 | 0.0000 | 0.389 |
| 85 | 12.59 | 0.1798 | 0.4214 | 0.8227 | 0.0001 | 0.378 |
| 86 | 12.60 | 0.1655 | 0.3901 | 0.7619 | 0.0001 | 0.408 |
| 87 | 12.68 | 0.1687 | 0.4124 | 0.8131 | 0.0000 | 0.386 |
| 88 | 12.91 | 0.1552 | 0.3803 | 0.7524 | 0.0000 | 0.419 |
| 89 | 13.04 | 0.1482 | 0.3555 | 0.6993 | 0.0000 | 0.448 |
| 90 | 13.14 | 0.1443 | 0.3381 | 0.6614 | 0.0000 | 0.471 |
| 91 | 13.27 | 0.1315 | 0.3260 | 0.6454 | 0.0001 | 0.488 |
| 92 | 13.31 | 0.1699 | 0.4141 | 0.8176 | 0.0000 | 0.384 |
| 93 | 13.62 | 0.1497 | 0.3764 | 0.7483 | 0.0001 | 0.423 |
| 94 | 13.71 | 0.1355 | 0.3456 | 0.6881 | 0.0001 | 0.460 |
| 95 | 13.76 | 0.1428 | 0.3641 | 0.7249 | 0.0000 | 0.437 |
| 96 | 13.92 | 0.1584 | 0.3993 | 0.7931 | 0.0001 | 0.399 |
| 97 | 14.21 | 0.1545 | 0.3837 | 0.7594 | 0.0000 | 0.415 |
| 98 | 14.35 | 0.1462 | 0.4027 | 0.8125 | 0.0000 | 0.395 |
| 99 | 14.43 | 0.1448 | 0.4037 | 0.8153 | 0.0000 | 0.394 |
| 100 | 14.53 | 0.1801 | 0.4380 | 0.8622 | 0.0000 | 0.363 |
| 101 | 14.68 | 0.1707 | 0.4143 | 0.8154 | 0.0000 | 0.384 |
| 102 | 16.43 | 0.3228 | 0.6527 | 1.2301 | 0.0000 | 0.244 |
| 103 | 17.42 | 0.3039 | 0.5732 | 1.0625 | 0.0001 | 0.278 |
| 104 | 17.61 | 0.3320 | 0.6243 | 1.1554 | 0.0000 | 0.255 |
| 105 | 18.40 | 0.3249 | 0.5808 | 1.0623 | 0.0000 | 0.274 |
| 106 | 18.69 | 0.3439 | 0.5975 | 1.0856 | 0.0000 | 0.266 |
| 107 | 18.76 | 0.4928 | 0.8609 | 1.5652 | 0.0000 | 0.185 |
| 108 | 19.12 | 0.4683 | 0.8125 | 1.4736 | 0.0000 | 0.196 |

Over the whole mesh at 300 K, with the branches numbered by frequency and the means weighted by heat capacity:

| Branch | Mean THz | Heat capacity (kJ/(m³ K)) | Mean speed (km/s) | Mean width (THz) | Particle conductivity (mW/(m K)) |
| --- | --- | --- | --- | --- | --- |
| 1 | 1.09 | 27.2 | 1.685 | 0.0443 | 222.4 |
| 2 | 1.31 | 27.2 | 1.636 | 0.0513 | 168.1 |
| 3 | 1.49 | 27.1 | 1.428 | 0.0655 | 117.8 |
| 4 | 1.67 | 27.3 | 1.117 | 0.0784 | 36.0 |
| 5 | 1.84 | 27.3 | 1.060 | 0.0925 | 24.2 |
| 6 | 2.02 | 27.2 | 0.996 | 0.0824 | 25.4 |
| 7 | 2.16 | 27.2 | 0.730 | 0.0954 | 11.6 |
| 8 | 2.25 | 27.2 | 0.711 | 0.0964 | 9.9 |
| 9 | 2.34 | 27.1 | 0.764 | 0.0982 | 10.8 |
| 10 | 2.44 | 27.1 | 0.689 | 0.1093 | 7.9 |
| 11 | 2.52 | 27.1 | 0.701 | 0.1090 | 8.4 |
| 12 | 2.61 | 27.1 | 0.668 | 0.1158 | 7.3 |
| 13 | 2.68 | 27.0 | 0.701 | 0.1198 | 7.5 |
| 14 | 2.77 | 27.0 | 0.653 | 0.1280 | 6.3 |
| 15 | 2.86 | 27.0 | 0.675 | 0.1210 | 7.6 |
| 16 | 2.95 | 27.0 | 0.664 | 0.1293 | 6.1 |
| 17 | 3.03 | 26.9 | 0.596 | 0.1331 | 4.9 |
| 18 | 3.12 | 26.9 | 0.629 | 0.1264 | 5.7 |
| 19 | 3.22 | 26.9 | 0.578 | 0.1357 | 4.4 |
| 20 | 3.31 | 26.8 | 0.571 | 0.1398 | 4.3 |
| 21 | 3.40 | 26.8 | 0.644 | 0.1393 | 5.1 |
| 22 | 3.51 | 26.7 | 0.653 | 0.1534 | 5.0 |
| 23 | 3.63 | 26.7 | 0.629 | 0.1715 | 4.1 |
| 24 | 3.74 | 26.7 | 0.620 | 0.1733 | 3.9 |
| 25 | 3.84 | 26.6 | 0.608 | 0.1718 | 3.7 |
| 26 | 3.97 | 26.6 | 0.635 | 0.1863 | 3.8 |
| 27 | 4.08 | 26.5 | 0.641 | 0.1870 | 3.8 |
| 28 | 4.21 | 26.4 | 0.638 | 0.1947 | 3.4 |
| 29 | 4.37 | 26.4 | 0.558 | 0.2220 | 2.5 |
| 30 | 4.47 | 26.3 | 0.453 | 0.2284 | 1.5 |
| 31 | 4.56 | 26.3 | 0.500 | 0.2452 | 1.7 |
| 32 | 4.64 | 26.2 | 0.537 | 0.2391 | 2.2 |
| 33 | 4.75 | 26.2 | 0.545 | 0.2438 | 2.1 |
| 34 | 4.87 | 26.1 | 0.582 | 0.2551 | 2.3 |
| 35 | 4.98 | 26.1 | 0.620 | 0.2642 | 2.5 |
| 36 | 5.10 | 26.0 | 0.528 | 0.2517 | 1.9 |
| 37 | 5.22 | 25.9 | 0.473 | 0.2606 | 1.5 |
| 38 | 5.31 | 25.9 | 0.509 | 0.2725 | 1.6 |
| 39 | 5.41 | 25.8 | 0.490 | 0.2810 | 1.5 |
| 40 | 5.56 | 25.7 | 0.559 | 0.2927 | 1.8 |
| 41 | 5.67 | 25.7 | 0.431 | 0.2884 | 1.1 |
| 42 | 5.78 | 25.6 | 0.440 | 0.2975 | 1.1 |
| 43 | 5.94 | 25.5 | 0.574 | 0.2883 | 1.9 |
| 44 | 6.08 | 25.4 | 0.537 | 0.2954 | 1.8 |
| 45 | 6.30 | 25.2 | 0.440 | 0.2524 | 1.2 |
| 46 | 6.39 | 25.2 | 0.434 | 0.2534 | 1.2 |
| 47 | 6.49 | 25.1 | 0.523 | 0.2518 | 1.7 |
| 48 | 6.59 | 25.0 | 0.407 | 0.2566 | 1.0 |
| 49 | 6.69 | 25.0 | 0.413 | 0.2641 | 1.1 |
| 50 | 6.79 | 24.9 | 0.447 | 0.2603 | 1.2 |
| 51 | 6.92 | 24.8 | 0.470 | 0.2626 | 1.5 |
| 52 | 7.03 | 24.7 | 0.365 | 0.2692 | 0.8 |
| 53 | 7.13 | 24.7 | 0.403 | 0.2494 | 1.0 |
| 54 | 7.22 | 24.6 | 0.408 | 0.2444 | 1.1 |
| 55 | 7.32 | 24.5 | 0.368 | 0.2542 | 0.9 |
| 56 | 7.46 | 24.4 | 0.464 | 0.2560 | 1.4 |
| 57 | 7.61 | 24.3 | 0.549 | 0.2719 | 1.7 |
| 58 | 7.74 | 24.2 | 0.364 | 0.2868 | 0.8 |
| 59 | 7.84 | 24.1 | 0.453 | 0.2938 | 1.1 |
| 60 | 7.99 | 24.0 | 0.586 | 0.2883 | 2.0 |
| 61 | 8.13 | 23.9 | 0.520 | 0.2855 | 1.5 |
| 62 | 8.26 | 23.8 | 0.541 | 0.2776 | 1.8 |
| 63 | 8.40 | 23.7 | 0.530 | 0.2735 | 1.5 |
| 64 | 8.51 | 23.6 | 0.542 | 0.2696 | 1.7 |
| 65 | 8.63 | 23.5 | 0.577 | 0.2770 | 1.8 |
| 66 | 8.74 | 23.4 | 0.548 | 0.2709 | 1.6 |
| 67 | 8.88 | 23.3 | 0.618 | 0.2696 | 2.1 |
| 68 | 9.00 | 23.2 | 0.455 | 0.2648 | 1.1 |
| 69 | 9.12 | 23.1 | 0.515 | 0.2620 | 1.5 |
| 70 | 9.26 | 22.9 | 0.489 | 0.2662 | 1.3 |
| 71 | 9.44 | 22.8 | 0.407 | 0.2582 | 1.0 |
| 72 | 9.55 | 22.7 | 0.442 | 0.2680 | 1.0 |
| 73 | 9.68 | 22.6 | 0.396 | 0.2751 | 0.9 |
| 74 | 9.83 | 22.4 | 0.425 | 0.2753 | 0.9 |
| 75 | 9.91 | 22.4 | 0.418 | 0.2766 | 1.0 |
| 76 | 9.99 | 22.3 | 0.407 | 0.2772 | 0.9 |
| 77 | 10.05 | 22.2 | 0.339 | 0.2691 | 0.6 |
| 78 | 10.13 | 22.2 | 0.347 | 0.2712 | 0.6 |
| 79 | 10.35 | 22.0 | 0.273 | 0.3432 | 0.3 |
| 80 | 10.56 | 21.8 | 0.153 | 0.3369 | 0.1 |
| 81 | 11.48 | 20.9 | 0.146 | 0.5009 | 0.1 |
| 82 | 11.84 | 20.5 | 0.256 | 0.5201 | 0.2 |
| 83 | 12.29 | 20.1 | 0.308 | 0.4518 | 0.3 |
| 84 | 12.50 | 19.9 | 0.250 | 0.3930 | 0.2 |
| 85 | 12.59 | 19.8 | 0.230 | 0.3838 | 0.2 |
| 86 | 12.68 | 19.7 | 0.317 | 0.3878 | 0.3 |
| 87 | 12.79 | 19.6 | 0.327 | 0.3860 | 0.4 |
| 88 | 12.94 | 19.4 | 0.281 | 0.3798 | 0.3 |
| 89 | 13.08 | 19.3 | 0.326 | 0.3631 | 0.4 |
| 90 | 13.18 | 19.2 | 0.263 | 0.3509 | 0.2 |
| 91 | 13.31 | 19.1 | 0.331 | 0.3467 | 0.4 |
| 92 | 13.44 | 18.9 | 0.415 | 0.3552 | 0.6 |
| 93 | 13.62 | 18.8 | 0.322 | 0.3555 | 0.4 |
| 94 | 13.74 | 18.6 | 0.346 | 0.3744 | 0.4 |
| 95 | 13.91 | 18.5 | 0.427 | 0.3852 | 0.6 |
| 96 | 14.05 | 18.3 | 0.374 | 0.3976 | 0.5 |
| 97 | 14.20 | 18.2 | 0.374 | 0.4018 | 0.5 |
| 98 | 14.31 | 18.1 | 0.346 | 0.4155 | 0.3 |
| 99 | 14.52 | 17.8 | 0.351 | 0.4024 | 0.4 |
| 100 | 14.65 | 17.7 | 0.119 | 0.4050 | 0.0 |
| 101 | 16.17 | 16.2 | 1.693 | 0.5838 | 10.8 |
| 102 | 16.65 | 15.7 | 1.242 | 0.6510 | 2.4 |
| 103 | 17.14 | 15.2 | 0.853 | 0.6818 | 1.2 |
| 104 | 17.45 | 14.9 | 0.569 | 0.6587 | 0.5 |
| 105 | 18.37 | 14.0 | 0.358 | 0.6080 | 0.2 |
| 106 | 18.54 | 13.8 | 0.412 | 0.6795 | 0.2 |
| 107 | 18.66 | 13.7 | 0.368 | 0.7185 | 0.2 |
| 108 | 18.88 | 13.5 | 0.462 | 0.7729 | 0.2 |

The heat capacity comes to 2.52 MJ/(m³ K), and the last column to 0.823 W/(m K). The mean mode moves at 0.56 km/s and has a width of 0.26 THz, against a mean spacing between branches of 19.11/108 = 0.18 THz. Weighted by the particle conductivity, the median speed is 2.26 km/s, the median lifetime 4.1 ps and the median mean free path 9.1 nm.

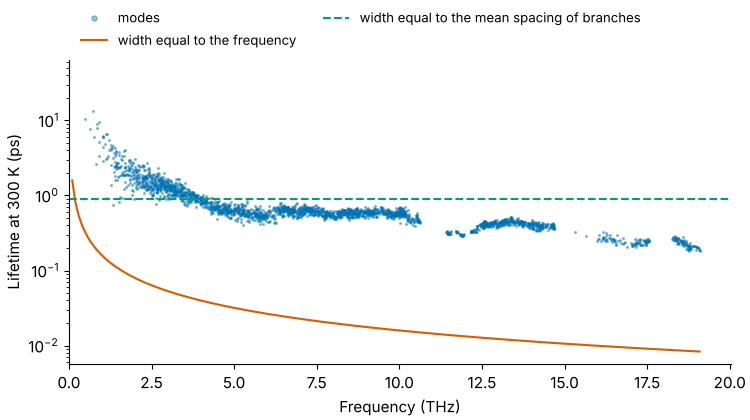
The lifetimes at 300 K of 2,500 modes of S71, picked at random from the mesh's distinct wave vectors. Modes below the dashed line overlap their neighbours, as do some above it where branches crowd. Below the solid line a mode would hardly oscillate, and none of those drawn lies there.

#### The conductivity

Conductivities are in W/(m K). x, y and z are the Cartesian axes in which the conventional cell's unit vectors are a = (1.000, 0.007, 0.003), b = (0.224, 0.975, 0.001), c = (0.240, 0.158, 0.958).

| T (K) | xx | yy | zz | yz | xz | xy | Mean as particles | Mean between branches | Mean in total | Width ÷ frequency, capped at 100%, mean by heat capacity |
| --- | --- | --- | --- | --- | --- | --- | --- | --- | --- | --- |
| 50 | 8.318 | 7.375 | 6.006 | 0.323 | 0.136 | −0.928 | 7.159 | 0.074 | 7.233 | 0.5% |
| 100 | 3.435 | 2.962 | 2.454 | 0.065 | 0.063 | −0.337 | 2.731 | 0.219 | 2.950 | 1.2% |
| 150 | 2.353 | 2.041 | 1.718 | 0.016 | 0.040 | −0.206 | 1.705 | 0.332 | 2.037 | 1.9% |
| 200 | 1.896 | 1.664 | 1.422 | −0.002 | 0.029 | −0.150 | 1.250 | 0.410 | 1.661 | 2.6% |
| 300 | 1.484 | 1.335 | 1.168 | −0.015 | 0.018 | −0.101 | 0.823 | 0.506 | 1.329 | 3.9% |
| 400 | 1.291 | 1.186 | 1.053 | −0.018 | 0.012 | −0.077 | 0.615 | 0.561 | 1.177 | 5.2% |
| 500 | 1.179 | 1.102 | 0.989 | −0.019 | 0.008 | −0.063 | 0.492 | 0.598 | 1.090 | 6.5% |
| 600 | 1.105 | 1.048 | 0.947 | −0.018 | 0.005 | −0.054 | 0.410 | 0.624 | 1.034 | 7.8% |
| 750 | 1.034 | 0.996 | 0.909 | −0.017 | 0.002 | −0.044 | 0.328 | 0.651 | 0.979 | 9.8% |
| 900 | 0.987 | 0.962 | 0.884 | −0.015 | −0.001 | −0.038 | 0.273 | 0.671 | 0.944 | 11.8% |

At 300 K the principal values are 1.17, 1.28 and 1.54, and the terms between branches give 38% of the mean. From 300 to 600 K the mean goes as T to the power −0.36, where particles with a classical heat capacity would give −1. The value at 50 K hangs on few modes, and is the least sure.

With the heat capacity C, the mean conductivity gives the diffusivity κ/C, which sets how fast a change of temperature spreads, and the effusivity √(κC), which sets how much heat a surface takes up.

| T (K) | κ (W/(m K)) | C (MJ/(m³ K)) | Diffusivity (mm²/s) | Effusivity (W √s/(m² K)) |
| --- | --- | --- | --- | --- |
| 100 | 2.95 | 1.28 | 2.30 | 1940 |
| 300 | 1.33 | 2.52 | 0.527 | 1830 |
| 600 | 1.03 | 2.84 | 0.364 | 1710 |

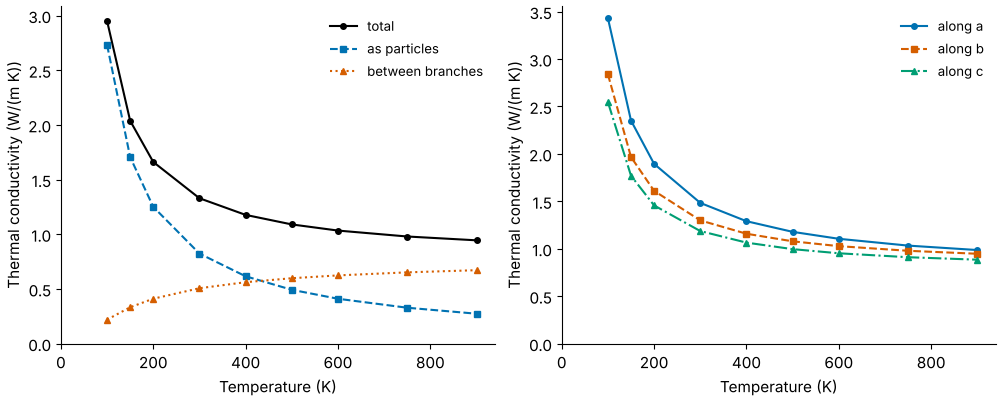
The lattice's thermal conductivity of S71, from the first run (on a mesh, with Lorentzian lines), as the mean over directions with its two parts (left), and in total along the conventional cell's axes (right).

#### Which phonons carry it

| Frequency (THz) | Particle conductivity at 300 K (mW/(m K)) |
| --- | --- |
| 0.00 to 0.96 | 278.3 |
| 0.96 to 1.91 | 293.3 |
| 1.91 to 2.87 | 95.3 |
| 2.87 to 3.82 | 48.6 |
| 3.82 to 4.78 | 23.0 |
| 4.78 to 5.74 | 14.9 |
| 5.74 to 6.69 | 10.4 |
| 6.69 to 7.65 | 9.5 |
| 7.65 to 8.61 | 11.4 |
| 8.61 to 9.56 | 10.4 |
| 9.56 to 10.52 | 5.7 |
| 10.52 to 11.47 | 0.1 |
| 11.47 to 12.43 | 0.5 |
| 12.43 to 13.39 | 2.5 |
| 13.39 to 14.34 | 3.1 |
| 14.34 to 15.30 | 2.0 |
| 15.30 to 16.25 | 7.8 |
| 16.25 to 17.21 | 4.8 |
| 17.21 to 18.17 | 0.7 |
| 18.17 to 19.12 | 0.8 |

| Mean free path up to (nm) | Share of the particle conductivity |
| --- | --- |
| 0.12 | 0.3% |
| 0.24 | 1.8% |
| 0.48 | 7.9% |
| 0.96 | 15.7% |
| 1.9 | 26.4% |
| 3.9 | 37.2% |
| 7.7 | 46.5% |
| 15 | 60.5% |
| 31 | 86.6% |
| 62 | 95.1% |

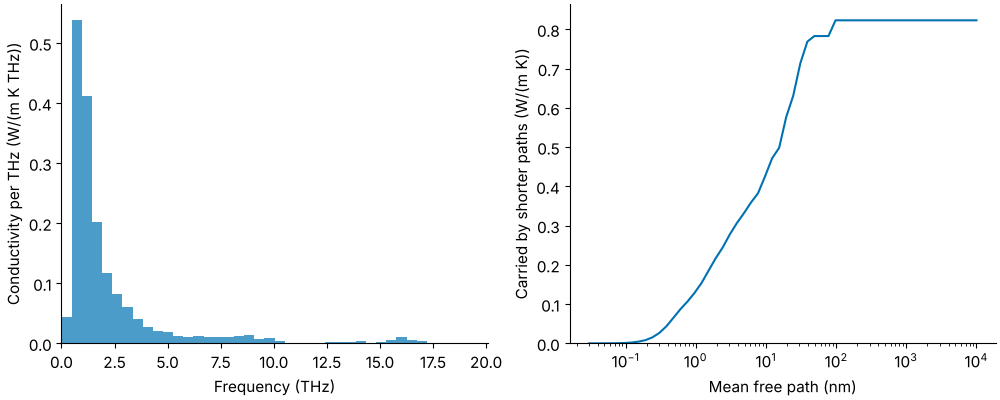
Which phonons of S71 carry the particle part of the conductivity at 300 K, by frequency (left) and accumulated over mean free path (right). Half of it comes from under 1.3 THz, and half from paths shorter than 9.1 nm.

Walls a distance L apart add a rate of about v/L to each mode. This is the mean conductivity with them, taking the terms between branches as unchanged, beside that of an isotopically pure crystal.

| T (K) | Large crystal | L = 10 nm | L = 30 nm | L = 100 nm | L = 1,000 nm | No isotopes |
| --- | --- | --- | --- | --- | --- | --- |
| 100 | 2.95 | 1.04 | 1.53 | 2.11 | 2.79 | 2.95 |
| 300 | 1.33 | 0.967 | 1.11 | 1.23 | 1.32 | 1.33 |
| 600 | 1.03 | 0.905 | 0.967 | 1.01 | 1.03 | 1.03 |

#### Convergence

At 300 K, as means over directions in W/(m K):

| Run | Wave vectors | Range of the constants (Å) | As particles | Between branches | Total |
| --- | --- | --- | --- | --- | --- |
| Main | 144 | 5.36 | 0.823 | 0.506 | 1.329 |
| Coarser mesh | 54 | 5.36 | 0.722 | 0.508 | 1.230 |
| Coarser mesh and shorter range | 54 | 4.39 | 0.652 | 0.513 | 1.165 |

The runs' differences give an error bar on the mean at 300 K. Where the finer mesh gives more, what a mesh misses is taken to go as its spacing.

| Source | Arithmetic | Change (W/(m K)) |
| --- | --- | --- |
| Mesh, carried on to an endless one | (1.329 − 1.230)/(∛(144/54) − 1) | 0.256 |
| Range of the constants | 1.165 − 1.230 | −0.065 |

The root of the sum of their squares is 0.264 W/(m K).

A finite mesh misses the longest sound waves, and relaxation times treat collisions that keep the crystal momentum as if they resisted the flow. Both tend to make the value too low, and leaving out four-phonon scattering and defects makes it too high.

### The polymorph's values

At 300 K the mean is 1.3 ± 0.3 W/(m K). That bar is the mean's alone, and covers the mesh and the range of the third-order constants, but those constants weren't tested against DFT for S71. It doesn't cover the harmonic supercell's size, four-phonon scattering, the shift of frequencies with temperature or defects, which may matter more.

At 300 K S71 conducts 1.48, 1.30 and 1.19 W/(m K) along its conventional axes a, b and c. Half of its particle part comes from mean free paths under 9.1 nm, and grains of 30 nm would bring the mean down to 1.11 W/(m K).

No separate long-range electric term is added to the phonons, so the splitting of longitudinal from transverse optical modes is missing at Γ and rough near it. The values are for a perfect crystal, and assume that the phase survives at each temperature.

The mesh misses the longest sound waves, which its part of the bar doesn't cover. In other structures that left the conductivity too low as a rule, most of all when cold. The Lorentzian lines also overstate the terms between branches, by up to 2% of the mean at 300 K in a rough test with damped oscillators, and by more when hot.

## Inelastic neutron scattering of polymorph S71

The phonons here are calculated in the learned interatomic potential that was used for the structure search.

A neutron that creates a phonon loses that phonon's energy, so the scattering at each momentum transfer Q maps the spectrum. For one mode of angular frequency ω and eigenvector e, the strength is |Σ b·exp(−Q·U·Q/2)·(Q·e)/√m|²·(n + 1)·ħ/(2ω). Σ runs over the primitive cell's N atoms, b is the natural element's coherent scattering length in pymatgen's table, U the atom's mean square displacement, m its mass and n the mode's occupation. The dynamical matrix is taken at Q with the atoms' positions in its phases, so e already holds the phase factor through which the atoms interfere. S(Q, E) is the sum of the strengths in an energy bin, averaged over the directions of Q, and divided by N and by the bin's width. Modes under 0.1 THz are left out.

### Polymorph S71

The phonons are the learned potential's, from a supercell of 2916 atoms. In each of 40 shells of Q, 0.25 1/Å thick, 100 vectors were drawn at random. The table gives S(Q, E) in thousandths of fm² per meV and atom, averaged over ranges of Q in 1/Å. Empty rows are skipped. Below the optical modes the scattering comes from few of the vectors, and is the least sure. Warming fills the low modes, but its thermal factor also weakens every one-phonon line, so the warm spectrum can lie under the cold one at high energies.

| Energy (meV) | 20 K, Q 0 to 2 | 20 K, Q 2 to 4 | 20 K, Q 4 to 6 | 20 K, Q 6 to 8 | 20 K, Q 8 to 10 | 300 K, Q 2 to 10 |
| --- | --- | --- | --- | --- | --- | --- |
| 0.0 to 2.1 | 0.6 | 2.4 | 14.2 | 57.3 | 61.2 | 229.2 |
| 2.1 to 4.1 | 1.2 | 9.1 | 23.4 | 60.4 | 74.0 | 186.8 |
| 4.1 to 6.2 | 1.7 | 23.7 | 56.1 | 110.3 | 152.8 | 259.8 |
| 6.2 to 8.2 | 1.8 | 31.6 | 74.8 | 134.9 | 201.4 | 253.1 |
| 8.2 to 10.3 | 2.5 | 47.3 | 110.0 | 211.4 | 283.2 | 290.7 |
| 10.3 to 12.3 | 2.8 | 50.1 | 125.2 | 217.5 | 294.3 | 261.8 |
| 12.3 to 14.4 | 2.3 | 41.7 | 94.7 | 167.0 | 246.2 | 182.1 |
| 14.4 to 16.4 | 1.9 | 30.7 | 74.6 | 122.1 | 184.0 | 121.6 |
| 16.4 to 18.5 | 1.6 | 24.1 | 53.5 | 99.2 | 136.3 | 84.9 |
| 18.5 to 20.6 | 2.0 | 27.4 | 68.3 | 112.5 | 169.0 | 95.5 |
| 20.6 to 22.6 | 2.0 | 22.8 | 55.9 | 88.9 | 128.1 | 71.5 |
| 22.6 to 24.7 | 1.5 | 16.3 | 40.2 | 67.2 | 99.8 | 50.3 |
| 24.7 to 26.7 | 1.4 | 15.6 | 36.7 | 62.0 | 92.6 | 42.8 |
| 26.7 to 28.8 | 2.5 | 19.4 | 51.6 | 91.0 | 130.2 | 57.4 |
| 28.8 to 30.8 | 2.5 | 19.3 | 47.7 | 84.3 | 116.2 | 51.6 |
| 30.8 to 32.9 | 2.2 | 14.6 | 37.2 | 68.3 | 96.8 | 40.0 |
| 32.9 to 34.9 | 2.2 | 12.9 | 33.1 | 57.8 | 81.4 | 34.1 |
| 34.9 to 37.0 | 2.5 | 14.5 | 34.1 | 61.1 | 84.4 | 35.5 |
| 37.0 to 39.1 | 2.3 | 11.7 | 29.3 | 51.4 | 72.5 | 29.4 |
| 39.1 to 41.1 | 3.3 | 13.1 | 35.6 | 60.9 | 88.1 | 34.4 |
| 41.1 to 43.2 | 3.5 | 11.0 | 29.0 | 55.8 | 76.2 | 29.1 |
| 43.2 to 45.2 | 0.9 | 3.4 | 8.6 | 16.5 | 22.3 | 8.6 |
| 45.2 to 47.3 | 0.0 | 0.3 | 0.7 | 1.3 | 1.9 | 0.8 |
| 47.3 to 49.3 | 0.8 | 4.9 | 13.6 | 23.4 | 33.3 | 13.4 |
| 49.3 to 51.4 | 0.3 | 3.0 | 8.0 | 13.5 | 19.4 | 8.1 |
| 51.4 to 53.4 | 1.8 | 11.4 | 29.4 | 54.3 | 81.2 | 32.0 |
| 53.4 to 55.5 | 1.7 | 9.3 | 26.5 | 45.9 | 67.4 | 26.9 |
| 55.5 to 57.5 | 1.3 | 7.2 | 20.2 | 34.4 | 52.2 | 19.9 |
| 57.5 to 59.6 | 1.4 | 7.9 | 21.3 | 36.0 | 54.4 | 20.6 |
| 59.6 to 61.7 | 0.5 | 4.3 | 11.8 | 20.0 | 30.9 | 11.4 |
| 61.7 to 63.7 | 0.0 | 0.0 | 0.0 | 0.1 | 0.1 | 0.0 |
| 63.7 to 65.8 | 0.0 | 0.1 | 0.3 | 0.5 | 0.4 | 0.2 |
| 65.8 to 67.8 | 0.3 | 1.8 | 4.8 | 7.4 | 10.9 | 4.3 |
| 67.8 to 69.9 | 0.5 | 2.1 | 4.8 | 9.7 | 12.9 | 5.0 |
| 69.9 to 71.9 | 0.6 | 2.5 | 6.3 | 11.8 | 16.9 | 6.2 |
| 71.9 to 74.0 | 0.4 | 1.5 | 4.0 | 6.3 | 10.0 | 3.7 |
| 74.0 to 76.0 | 0.4 | 1.2 | 3.1 | 5.3 | 8.5 | 3.0 |
| 76.0 to 78.1 | 1.7 | 4.8 | 13.0 | 23.7 | 35.4 | 12.7 |
| 78.1 to 80.2 | 0.3 | 0.7 | 2.2 | 4.1 | 5.8 | 2.1 |

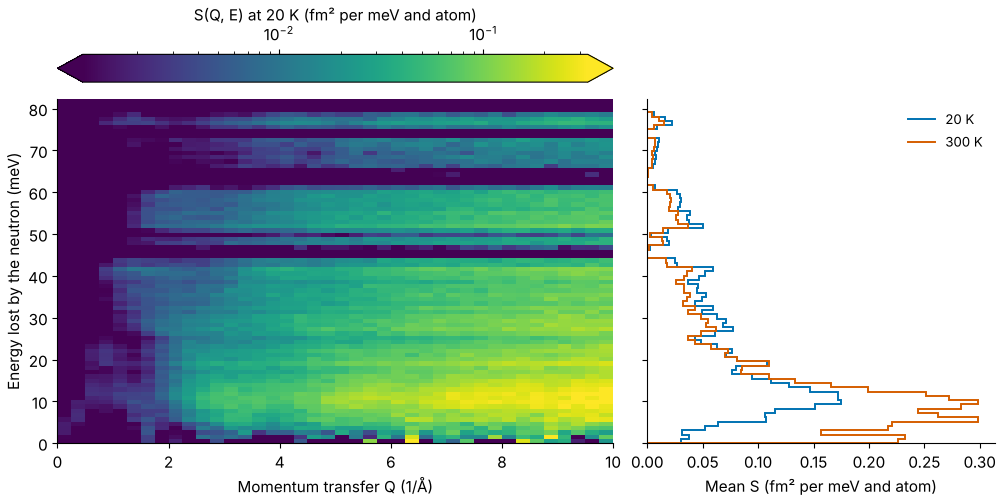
The coherent one-phonon scattering by a powder of S71 at 20 K (left, on a logarithmic scale), and its mean over Q from 2 to 10 1/Å at two temperatures (right). The speckle comes from sampling 100 vectors in each shell of Q.

These are the peaks of the mean spectrum at 20 K. A peak is a bin, 1.03 meV wide, that stands over three combined standard errors above the dip between it and any higher one. The search starts after the first bin that lies wholly above 0.1 THz, and at most the ten highest are listed.

| Energy (meV) | THz | S (fm² per meV and atom) | Standard error of S over ten batches of directions |
| --- | --- | --- | --- |
| 9.8 | 2.36 | 0.1746 | ±0.0026 |
| 19.0 | 4.60 | 0.1081 | ±0.0020 |
| 27.2 | 6.58 | 0.0778 | ±0.0014 |
| 32.4 | 7.83 | 0.0590 | ±0.0007 |
| 35.5 | 8.57 | 0.0526 | ±0.0010 |
| 41.6 | 10.06 | 0.0592 | ±0.0013 |
| 47.8 | 11.55 | 0.0195 | ±0.0004 |
| 51.9 | 12.55 | 0.0503 | ±0.0011 |
| 72.5 | 17.52 | 0.0109 | ±0.0002 |
| 76.6 | 18.51 | 0.0222 | ±0.0006 |

### Limits

The bars cover the sampling alone. Incoherent scattering, absorption, scattering by several phonons and the modes' widths are left out, as is which Q and E an instrument can reach. No separate long-range electric term is added to the phonons, so the splitting of longitudinal from transverse optical modes is missing at Γ and rough near it.

## Powder patterns and thermal motion of polymorph S71

DFT here is VASP in r²SCAN+rVV10.

The phonons here are calculated in the learned interatomic potential that was used for the structure search.

A powder pattern is how a laboratory would recognise the phase. The lines' places follow from the cell by Bragg's law, λ = 2d sin θ, and their strengths from the structure factor F = Σ f·exp(−2π² g·U·g)·exp(2πi g·r), summed over the atoms. Here g is the reciprocal vector of length 1/d, r an atom's place, U its tensor of mean square displacements, and f its scattering strength. For X-rays f starts at the atomic number and falls with sin θ/λ, and for neutrons it's a fixed length, which doesn't grow with the atomic number. Both come from standard tables for neutral, natural atoms. The wavelength is set to λ = 1.5406 Å (copper Kα₁) throughout.

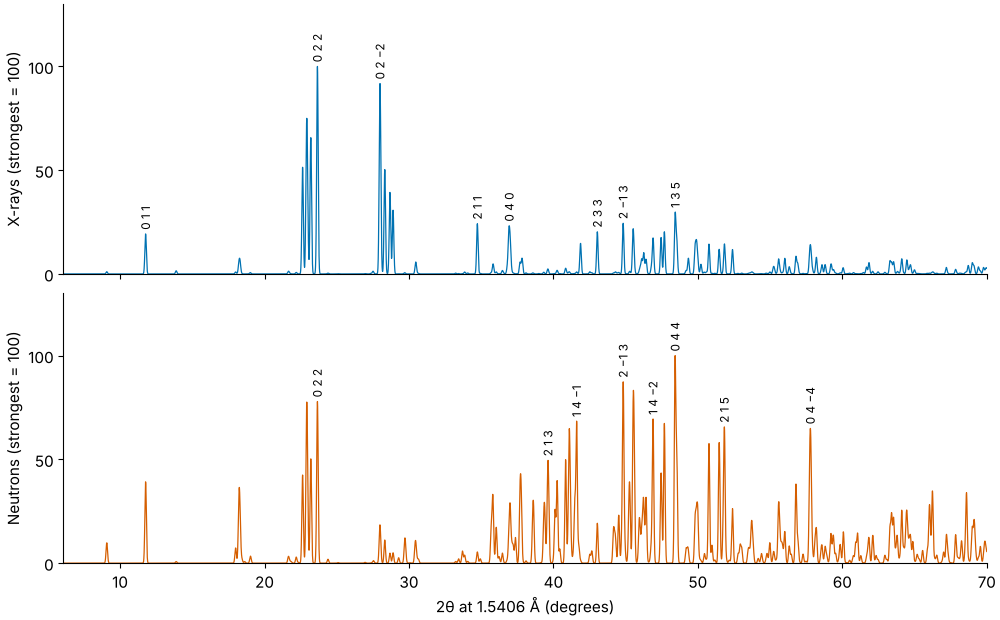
The calculated powder pattern of S71, for X-rays (top) and neutrons (bottom). Lines are given a full width of 0.12°, and some strong peaks are labelled, in the conventional cell of S71, by the reflection that adds the most at their top.

### Polymorph S71

DFT's static cell, in P-1, has a = 5.092, b = 9.990 and c = 10.141 Å, with α = 78.5°, β = 76.5° and γ = 77.3°. The thermal strain comes from the learned potential's phonons in twelve strained cells. To first order it is the elastic compliance times Σ E·γ/V, where E is a mode's energy with its zero-point part, γ its Grüneisen tensor and V the volume. At 300 K that gives 1.43%, 1.34% and 0.06% along a, b and c. The cell then has a = 5.164, b = 10.123 and c = 10.146 Å, with α = 77.9°, β = 75.9° and γ = 77.0°, which is 2.3% larger in volume. The fractional coordinates are left as DFT's.

#### Thermal motion

An atom of mass m has U = Σ E·e·e*/(m·ω²), averaged over the mesh's wave vectors and summed over the branches, where E is a mode's energy with its zero-point part and e the atom's part of its eigenvector. These come from the learned potential's harmonic phonons, on a mesh of 12×6×6. A finite mesh misses a little of the longest waves' motion. At 300 K the distinct sites have the following, in Å², with B = 8π²U for the mean.

| Element and Wyckoff letter | x | y | z | Least U | Middle | Greatest | Mean U | B |
| --- | --- | --- | --- | --- | --- | --- | --- | --- |
| F i | 0.5961 | 0.1884 | 0.6556 | 0.0070 | 0.0140 | 0.0268 | 0.0159 | 1.26 |
| F i | 0.2118 | 0.3780 | 0.8249 | 0.0071 | 0.0147 | 0.0274 | 0.0164 | 1.30 |
| F i | 0.2122 | 0.6559 | 0.8417 | 0.0077 | 0.0195 | 0.0237 | 0.0170 | 1.34 |
| F i | 0.6399 | 0.1365 | 0.4114 | 0.0066 | 0.0145 | 0.0308 | 0.0173 | 1.37 |
| F i | 0.2569 | 0.4316 | 0.0454 | 0.0077 | 0.0154 | 0.0298 | 0.0176 | 1.39 |
| F i | 0.6040 | 0.3955 | 0.4133 | 0.0067 | 0.0145 | 0.0238 | 0.0150 | 1.18 |
| F i | 0.3850 | 0.1780 | 0.1286 | 0.0066 | 0.0171 | 0.0275 | 0.0171 | 1.35 |
| F i | 0.8855 | 0.3847 | 0.5945 | 0.0070 | 0.0156 | 0.0195 | 0.0140 | 1.11 |
| F i | 0.3089 | 0.1114 | 0.9060 | 0.0068 | 0.0153 | 0.0300 | 0.0174 | 1.37 |
| F i | 0.0596 | 0.9078 | 0.8684 | 0.0068 | 0.0156 | 0.0219 | 0.0148 | 1.17 |
| F i | 0.8553 | 0.6612 | 0.6601 | 0.0073 | 0.0206 | 0.0241 | 0.0173 | 1.37 |
| F i | 0.7753 | 0.2829 | 0.9164 | 0.0074 | 0.0134 | 0.0195 | 0.0134 | 1.06 |
| F i | 0.1216 | 0.1362 | 0.6224 | 0.0063 | 0.0175 | 0.0310 | 0.0183 | 1.44 |
| F i | 0.1536 | 0.0772 | 0.3870 | 0.0073 | 0.0162 | 0.0217 | 0.0151 | 1.19 |
| Pr i | 0.6045 | 0.4879 | 0.7740 | 0.0060 | 0.0069 | 0.0093 | 0.0074 | 0.59 |
| Tb i | 0.4206 | 0.9934 | 0.7313 | 0.0056 | 0.0061 | 0.0068 | 0.0061 | 0.48 |
| Hf i | 0.0945 | 0.2632 | 0.0150 | 0.0055 | 0.0060 | 0.0069 | 0.0062 | 0.49 |
| Hf i | 0.8830 | 0.2338 | 0.4831 | 0.0055 | 0.0057 | 0.0063 | 0.0058 | 0.46 |

| T (K) | Mean U of F | Mean U of Pr | Mean U of Tb | Mean U of Hf |
| --- | --- | --- | --- | --- |
| 0 | 0.0044 | 0.0011 | 0.0010 | 0.0009 |
| 100 | 0.0068 | 0.0027 | 0.0023 | 0.0022 |
| 200 | 0.0113 | 0.0050 | 0.0042 | 0.0041 |
| 300 | 0.0162 | 0.0074 | 0.0061 | 0.0060 |
| 400 | 0.0212 | 0.0098 | 0.0081 | 0.0080 |
| 600 | 0.0314 | 0.0147 | 0.0121 | 0.0119 |
| 900 | 0.0467 | 0.0220 | 0.0182 | 0.0178 |

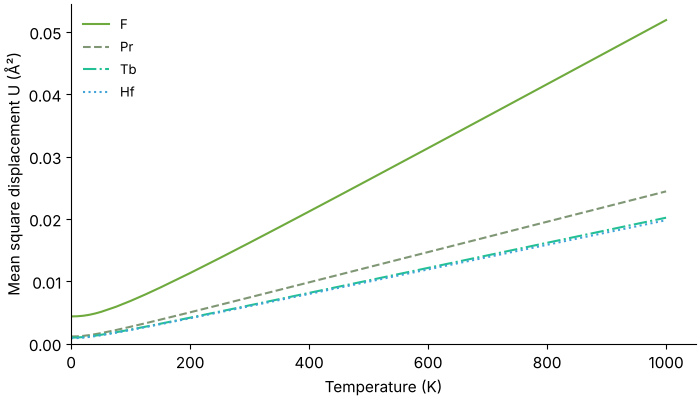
The harmonic mean square displacement along one direction in S71, averaged over directions and over each element's atoms. What remains at 0 K is zero-point motion.

#### The strongest X-ray line, worked through

For 0 2 2, d = 3.7570 Å, so 2θ = 23.66° and sin θ/λ = 0.1331 per Å. Each element's sum is over its atoms in the calculated cell of 36, and holds their phases and thermal factors.

| Element | f (electrons) | Sum, real part | Imaginary part |
| --- | --- | --- | --- |
| F | 7.83 | −0.752 | 0.000 |
| Pr | 52.06 | −1.956 | 0.000 |
| Tb | 58.45 | −1.884 | 0.000 |
| Hf | 65.48 | −3.674 | 0.000 |

Adding f times each sum gives |F| = 458.5 electrons. The line's strength is |F|² times the number of equivalent reflections, 2, times the Lorentz and polarisation factor (1 + cos²2θ)/(sin²θ·cos θ) = 44.7. Neutrons have the same form without the factor 1 + cos²2θ.

#### Lines

From 2θ = 3.1° to 70°, 302 distinct reflections reach 1% of the strongest for X-rays or for neutrons. These are the 150 strongest. Reflections that overlap are listed apart.

| h k l | d (Å) | 2θ (°) | Equivalents | X-ray F (electrons) | X-ray strength (strongest = 100) | Neutron F (fm) | Neutron strength (strongest = 100) |
| --- | --- | --- | --- | --- | --- | --- | --- |
| 0 1 0 | 9.7319 | 9.08 | 2 | 17.8 | 1.1 | 7.6 | 12.1 |
| 0 1 1 | 7.5141 | 11.77 | 2 | 98.3 | 19.3 | 19.8 | 49.5 |
| 1 0 0 | 4.9241 | 18.00 | 2 | 33.8 | 1.0 | 13.0 | 9.2 |
| 0 2 0 | 4.8660 | 18.22 | 2 | 56.9 | 2.6 | 19.2 | 19.7 |
| 0 0 2 | 4.8550 | 18.26 | 2 | 64.4 | 3.4 | 21.0 | 23.4 |
| 1 1 1 | 4.8401 | 18.31 | 2 | 70.7 | 4.0 | 17.2 | 15.5 |
| 1 −1 1 | 3.9251 | 22.64 | 2 | 313.6 | 51.3 | 39.2 | 53.5 |
| 1 0 2 | 3.8794 | 22.91 | 2 | 329.4 | 55.3 | 46.1 | 72.5 |
| 1 1 −1 | 3.8687 | 22.97 | 2 | 260.6 | 34.4 | 36.2 | 44.5 |
| 1 2 0 | 3.8303 | 23.20 | 2 | 363.8 | 65.6 | 43.7 | 63.4 |
| 0 2 2 | 3.7570 | 23.66 | 2 | 458.5 | 100.0 | 55.4 | 98.3 |
| 0 2 −2 | 3.1867 | 27.98 | 2 | 419.0 | 58.7 | 27.2 | 17.1 |
| 1 −2 0 | 3.1815 | 28.02 | 2 | 358.7 | 42.8 | 19.0 | 8.3 |
| 1 0 −2 | 3.1483 | 28.32 | 2 | 392.8 | 50.2 | 24.9 | 14.0 |
| 1 1 3 | 3.1097 | 28.68 | 2 | 352.0 | 39.3 | 16.5 | 6.1 |
| 1 3 1 | 3.0871 | 28.90 | 2 | 313.6 | 30.7 | 17.0 | 6.3 |
| 1 1 −2 | 3.0056 | 29.70 | 2 | 44.5 | 0.6 | 21.2 | 9.3 |
| −1 2 1 | 3.0001 | 29.76 | 2 | 1.4 | 0.0 | 18.4 | 7.0 |
| 0 3 −1 | 2.9362 | 30.42 | 2 | 29.3 | 0.2 | 18.6 | 6.9 |
| 0 1 −3 | 2.9314 | 30.47 | 2 | 140.2 | 5.5 | 20.1 | 8.0 |
| 1 2 −2 | 2.6573 | 33.70 | 2 | 22.4 | 0.1 | 21.1 | 7.3 |
| 2 1 1 | 2.5807 | 34.73 | 2 | 339.6 | 24.2 | 21.0 | 6.8 |
| 0 3 −2 | 2.5144 | 35.68 | 2 | 48.6 | 0.5 | 23.8 | 8.3 |
| 2 0 1 | 2.5129 | 35.70 | 2 | 2.5 | 0.0 | 28.7 | 12.1 |
| 1 −3 0 | 2.5059 | 35.80 | 2 | 36.9 | 0.3 | 49.9 | 36.5 |
| 2 1 2 | 2.4900 | 36.04 | 2 | 70.7 | 1.0 | 38.7 | 21.7 |
| 0 4 0 | 2.4330 | 36.92 | 2 | 315.7 | 18.3 | 32.4 | 14.6 |
| 0 0 4 | 2.4275 | 37.00 | 2 | 275.1 | 13.8 | 48.0 | 31.7 |
| 2 2 2 | 2.4201 | 37.12 | 2 | 31.9 | 0.2 | 25.0 | 8.6 |
| 1 −3 1 | 2.4140 | 37.22 | 2 | 48.3 | 0.4 | 26.3 | 9.5 |
| 2 0 2 | 2.4045 | 37.37 | 2 | 21.8 | 0.1 | 33.8 | 15.5 |
| 1 1 −3 | 2.3851 | 37.68 | 2 | 119.8 | 2.5 | 50.4 | 33.9 |
| 1 0 4 | 2.3803 | 37.76 | 2 | 37.9 | 0.3 | 52.0 | 36.0 |
| 1 4 2 | 2.3761 | 37.83 | 2 | 200.1 | 7.0 | 13.0 | 2.2 |
| 0 4 2 | 2.3330 | 38.56 | 2 | 48.6 | 0.4 | 36.4 | 17.0 |
| 0 2 4 | 2.3293 | 38.62 | 2 | 34.0 | 0.2 | 47.1 | 28.3 |
| 2 −1 0 | 2.2890 | 39.33 | 2 | 72.5 | 0.8 | 40.5 | 20.2 |
| 2 1 −1 | 2.2852 | 39.40 | 2 | 0.9 | 0.0 | 45.9 | 26.0 |
| 0 4 −1 | 2.2742 | 39.60 | 2 | 88.8 | 1.2 | 42.1 | 21.7 |
| 2 1 3 | 2.2724 | 39.63 | 2 | 86.2 | 1.2 | 50.9 | 31.6 |
| 0 1 −4 | 2.2700 | 39.67 | 2 | 27.6 | 0.1 | 37.0 | 16.6 |
| −1 3 2 | 2.2464 | 40.11 | 2 | 32.2 | 0.2 | 51.4 | 31.6 |
| −1 2 3 | 2.2397 | 40.23 | 2 | 59.4 | 0.5 | 32.6 | 12.6 |
| 2 2 3 | 2.2380 | 40.26 | 2 | 91.9 | 1.3 | 57.1 | 38.7 |
| 2 3 2 | 2.2288 | 40.44 | 2 | 34.4 | 0.2 | 26.9 | 8.5 |
| 1 −3 2 | 2.2077 | 40.84 | 2 | 131.0 | 2.5 | 73.6 | 62.6 |
| 1 3 4 | 2.1973 | 41.04 | 2 | 54.4 | 0.4 | 45.3 | 23.5 |
| 1 4 3 | 2.1941 | 41.11 | 2 | 75.6 | 0.8 | 76.1 | 66.1 |
| 1 −1 4 | 2.1899 | 41.19 | 2 | 0.5 | 0.0 | 38.1 | 16.5 |
| 2 2 −1 | 2.1754 | 41.48 | 2 | 35.3 | 0.2 | 56.2 | 35.5 |
| 1 4 −1 | 2.1689 | 41.61 | 2 | 82.9 | 1.0 | 87.1 | 84.8 |
| 2 3 0 | 2.1614 | 41.76 | 2 | 31.6 | 0.1 | 30.3 | 10.2 |
| −2 1 1 | 2.1555 | 41.88 | 2 | 325.6 | 14.7 | 11.2 | 1.4 |
| 0 4 3 | 2.1179 | 42.66 | 2 | 65.2 | 0.6 | 26.1 | 7.3 |
| 2 3 3 | 2.1000 | 43.04 | 2 | 394.3 | 20.3 | 48.0 | 24.2 |
| 2 −2 1 | 2.0492 | 44.16 | 2 | 63.2 | 0.5 | 42.4 | 18.1 |
| 0 4 −2 | 2.0456 | 44.24 | 2 | 11.7 | 0.0 | 30.0 | 9.1 |
| 0 2 −4 | 2.0431 | 44.30 | 2 | 89.1 | 1.0 | 32.4 | 10.5 |
| 2 0 −2 | 2.0335 | 44.52 | 2 | 75.8 | 0.7 | 54.1 | 29.0 |
| 2 1 −2 | 2.0245 | 44.73 | 2 | 33.3 | 0.1 | 35.1 | 12.1 |
| 2 −1 3 | 2.0203 | 44.83 | 2 | 448.8 | 24.0 | 99.1 | 96.3 |
| 1 0 −4 | 2.0187 | 44.86 | 2 | 66.3 | 0.5 | 38.5 | 14.5 |
| −1 4 1 | 2.0153 | 44.94 | 2 | 8.0 | 0.0 | 29.2 | 8.3 |
| 1 1 5 | 2.0041 | 45.21 | 2 | 7.4 | 0.0 | 38.3 | 14.2 |
| −1 3 3 | 2.0022 | 45.25 | 2 | 56.9 | 0.4 | 38.5 | 14.3 |
| −1 1 4 | 2.0009 | 45.29 | 2 | 73.3 | 0.6 | 56.0 | 30.2 |
| 2 3 −1 | 1.9911 | 45.52 | 2 | 414.3 | 19.7 | 91.5 | 79.9 |
| 2 4 2 | 1.9881 | 45.59 | 2 | 169.3 | 3.3 | 72.4 | 49.9 |
| 1 −4 1 | 1.9740 | 45.94 | 2 | 78.1 | 0.7 | 47.4 | 21.1 |
| 0 5 1 | 1.9714 | 46.00 | 2 | 146.8 | 2.4 | 34.8 | 11.4 |
| 0 1 5 | 1.9671 | 46.11 | 2 | 241.8 | 6.5 | 38.3 | 13.7 |
| 1 4 4 | 1.9629 | 46.21 | 2 | 12.6 | 0.0 | 39.7 | 14.7 |
| 1 −3 3 | 1.9614 | 46.25 | 2 | 296.8 | 9.8 | 45.3 | 19.1 |
| 1 −2 4 | 1.9549 | 46.41 | 2 | 250.0 | 6.9 | 63.1 | 36.8 |
| 1 4 −2 | 1.9360 | 46.89 | 2 | 369.9 | 14.7 | 91.1 | 75.3 |
| 1 5 0 | 1.9356 | 46.90 | 2 | 12.8 | 0.0 | 32.2 | 9.4 |
| −1 4 2 | 1.9145 | 47.45 | 2 | 401.7 | 16.9 | 71.7 | 45.8 |
| −1 2 4 | 1.9059 | 47.68 | 2 | 440.5 | 20.1 | 97.9 | 84.6 |
| 0 4 4 | 1.8785 | 48.42 | 2 | 378.3 | 14.3 | 107.9 | 100.0 |
| 1 3 5 | 1.8778 | 48.44 | 2 | 381.8 | 14.6 | 51.8 | 23.1 |
| 1 5 3 | 1.8740 | 48.54 | 2 | 390.1 | 15.1 | 85.5 | 62.5 |
| 0 5 −1 | 1.8511 | 49.18 | 2 | 127.7 | 1.6 | 31.5 | 8.3 |
| 1 −4 2 | 1.8454 | 49.34 | 2 | 279.2 | 7.5 | 23.6 | 4.7 |
| 1 −1 5 | 1.8293 | 49.81 | 2 | 360.8 | 12.2 | 55.5 | 25.3 |
| 1 2 −4 | 1.8260 | 49.90 | 2 | 373.3 | 13.0 | 54.6 | 24.3 |
| −2 2 2 | 1.8230 | 49.99 | 2 | 256.7 | 6.1 | 58.7 | 28.1 |
| 2 −3 1 | 1.7969 | 50.77 | 2 | 399.7 | 14.3 | 95.7 | 72.7 |
| 2 0 −3 | 1.7900 | 50.98 | 2 | 60.1 | 0.3 | 35.7 | 10.1 |
| 2 1 −3 | 1.7742 | 51.47 | 2 | 347.7 | 10.5 | 86.7 | 58.4 |
| 2 4 4 | 1.7728 | 51.51 | 2 | 147.5 | 1.9 | 51.0 | 20.2 |
| 2 2 5 | 1.7648 | 51.76 | 2 | 87.2 | 0.7 | 47.6 | 17.4 |
| 2 1 5 | 1.7623 | 51.84 | 2 | 406.9 | 14.2 | 96.3 | 71.1 |
| 2 5 1 | 1.7448 | 52.40 | 2 | 373.3 | 11.6 | 65.5 | 32.4 |
| 2 −3 2 | 1.7286 | 52.93 | 2 | 12.6 | 0.0 | 37.6 | 10.5 |
| 1 −3 4 | 1.7253 | 53.03 | 2 | 69.5 | 0.4 | 34.0 | 8.5 |
| 1 −5 0 | 1.7062 | 53.68 | 2 | 74.6 | 0.4 | 34.4 | 8.5 |
| 2 0 5 | 1.7049 | 53.72 | 2 | 19.4 | 0.0 | 36.9 | 9.9 |
| 2 5 3 | 1.7041 | 53.75 | 2 | 21.8 | 0.0 | 30.7 | 6.8 |
| 1 6 2 | 1.6686 | 54.99 | 2 | 110.5 | 0.9 | 35.8 | 9.0 |
| 3 1 3 | 1.6521 | 55.58 | 2 | 304.6 | 6.8 | 68.5 | 32.1 |
| 3 3 2 | 1.6499 | 55.66 | 2 | 84.4 | 0.5 | 44.2 | 13.3 |
| −1 5 2 | 1.6471 | 55.77 | 2 | 55.8 | 0.2 | 36.7 | 9.2 |
| 1 1 −5 | 1.6449 | 55.85 | 2 | 58.2 | 0.2 | 32.0 | 7.0 |
| 3 3 1 | 1.6402 | 56.02 | 2 | 306.0 | 6.7 | 48.1 | 15.7 |
| 1 6 0 | 1.6321 | 56.32 | 2 | 221.7 | 3.5 | 39.3 | 10.3 |
| 0 6 2 | 1.6199 | 56.79 | 2 | 339.2 | 8.0 | 82.1 | 44.6 |
| 0 2 6 | 1.6167 | 56.91 | 2 | 259.8 | 4.7 | 33.7 | 7.5 |
| 3 −1 1 | 1.5953 | 57.75 | 2 | 365.9 | 9.0 | 88.5 | 50.5 |
| 0 4 −4 | 1.5934 | 57.82 | 2 | 373.0 | 9.3 | 92.7 | 55.3 |
| 2 −4 0 | 1.5908 | 57.92 | 2 | 178.7 | 2.1 | 33.9 | 7.4 |
| 2 5 −1 | 1.5862 | 58.11 | 2 | 94.2 | 0.6 | 43.2 | 11.9 |
| 3 1 −1 | 1.5838 | 58.20 | 2 | 346.9 | 7.9 | 55.0 | 19.3 |
| 2 0 −4 | 1.5742 | 58.59 | 2 | 252.3 | 4.1 | 36.6 | 8.5 |
| 3 2 4 | 1.5690 | 58.81 | 2 | 264.5 | 4.5 | 39.5 | 9.8 |
| 3 4 2 | 1.5592 | 59.21 | 2 | 232.0 | 3.4 | 46.3 | 13.3 |
| 0 1 −6 | 1.5559 | 59.35 | 2 | 54.8 | 0.2 | 35.2 | 7.7 |
| 2 2 6 | 1.5549 | 59.39 | 2 | 170.8 | 1.8 | 39.3 | 9.5 |
| 3 4 1 | 1.5445 | 59.83 | 2 | 64.5 | 0.3 | 34.5 | 7.3 |
| 3 3 4 | 1.5390 | 60.07 | 2 | 76.3 | 0.4 | 55.4 | 18.6 |
| 1 −3 5 | 1.5194 | 60.92 | 2 | 42.0 | 0.1 | 43.6 | 11.3 |
| 2 6 3 | 1.5165 | 61.05 | 2 | 23.5 | 0.0 | 54.8 | 17.8 |
| 2 5 5 | 1.4990 | 61.85 | 2 | 303.9 | 5.3 | 46.5 | 12.6 |
| 3 4 0 | 1.4937 | 62.09 | 2 | 138.4 | 1.1 | 40.0 | 9.2 |
| −2 2 4 | 1.4927 | 62.13 | 2 | 45.5 | 0.1 | 35.6 | 7.3 |
| 0 6 −2 | 1.4681 | 63.29 | 2 | 329.7 | 5.9 | 58.3 | 19.1 |
| 0 2 −6 | 1.4657 | 63.41 | 2 | 304.1 | 5.0 | 70.2 | 27.6 |
| 1 −6 0 | 1.4629 | 63.55 | 2 | 323.6 | 5.7 | 66.2 | 24.5 |
| 1 −2 6 | 1.4580 | 63.78 | 2 | 97.1 | 0.5 | 50.0 | 13.9 |
| 1 0 −6 | 1.4514 | 64.11 | 2 | 362.8 | 7.0 | 75.7 | 31.6 |
| 3 5 2 | 1.4487 | 64.25 | 2 | 74.9 | 0.3 | 37.2 | 7.6 |
| −1 5 4 | 1.4455 | 64.40 | 2 | 26.0 | 0.0 | 49.6 | 13.5 |
| 1 1 7 | 1.4443 | 64.46 | 2 | 352.8 | 6.5 | 62.3 | 21.3 |
| 2 −4 3 | 1.4428 | 64.54 | 2 | 59.7 | 0.2 | 39.2 | 8.4 |
| 3 3 5 | 1.4411 | 64.62 | 2 | 185.6 | 1.8 | 36.2 | 7.2 |
| 1 7 1 | 1.4392 | 64.72 | 2 | 281.0 | 4.1 | 50.4 | 13.8 |
| 3 −1 4 | 1.4360 | 64.88 | 2 | 45.5 | 0.1 | 49.0 | 13.0 |
| 1 3 7 | 1.4139 | 66.02 | 2 | 86.2 | 0.4 | 72.6 | 27.9 |
| −2 4 3 | 1.4130 | 66.07 | 2 | 1.9 | 0.0 | 42.0 | 9.3 |
| −2 3 4 | 1.4099 | 66.24 | 2 | 75.3 | 0.3 | 45.4 | 10.8 |
| 0 4 −5 | 1.4098 | 66.24 | 2 | 29.6 | 0.0 | 75.0 | 29.7 |
| −2 1 5 | 1.3803 | 67.84 | 2 | 216.5 | 2.2 | 58.1 | 17.2 |
| −1 3 6 | 1.3729 | 68.26 | 2 | 34.2 | 0.1 | 39.1 | 7.7 |
| 1 −6 2 | 1.3685 | 68.51 | 2 | 112.8 | 0.6 | 37.0 | 6.9 |
| 3 −3 0 | 1.3670 | 68.60 | 2 | 117.6 | 0.6 | 85.7 | 36.9 |
| 0 7 3 | 1.3604 | 68.97 | 2 | 198.7 | 1.8 | 37.4 | 7.0 |
| 2 3 7 | 1.3600 | 69.00 | 2 | 276.8 | 3.5 | 51.8 | 13.4 |
| 0 3 7 | 1.3581 | 69.11 | 2 | 275.1 | 3.4 | 48.8 | 11.8 |
| 1 2 −6 | 1.3570 | 69.17 | 2 | 1.8 | 0.0 | 41.6 | 8.6 |
| 1 7 −1 | 1.3504 | 69.56 | 2 | 142.0 | 0.9 | 42.4 | 8.9 |
| 0 7 −1 | 1.3458 | 69.83 | 2 | 84.5 | 0.3 | 37.4 | 6.9 |

### Limits

Texture, absorption, anomalous scattering and diffuse scattering are left out. No separate long-range electric term is added to the phonons, so the splitting of longitudinal from transverse optical modes is missing at Γ and rough near it.

## Local structure and the atoms' vibrations of polymorph S71

The phonons here are calculated in the learned interatomic potential that was used for the structure search.

Total scattering and X-ray absorption fine structure see distances between atoms, blurred by vibration. Neighbours tend to move together, so the blur is less than their separate motions would give. For two atoms joined by the unit vector d, the mean square relative displacement is σ² = d·U₁·d + d·U₂·d − 2⟨(d·u₁)(d·u₂)⟩, where U is an atom's own mean square displacement and the last term is summed over all the phonons with their phases.

### Polymorph S71

The phonons are the learned potential's, from a supercell of 2916 atoms and a mesh of 12×6×6 wave vectors. Distances are those of its static structure, with no thermal expansion.

#### Near contacts

Each row is a set of contacts that symmetry makes equal, in the first shell of its two elements. Two elements are listed if their shortest distance is within 1.25 times the larger of their nearest-neighbour distances. A shell ends at the widest gap in their distances that begins within 1.35 times the shortest. σ² is in Å². The last column is the share of the two atoms' separate motion at 300 K that their moving together removes.

| Pair | Length (Å) | In the primitive cell | σ² at 20 K | σ² at 100 K | σ² at 200 K | σ² at 300 K | σ² at 450 K | σ² at 600 K | Correlation |
| --- | --- | --- | --- | --- | --- | --- | --- | --- | --- |
| F–F | 2.479 | 2 | 0.0048 | 0.0050 | 0.0060 | 0.0075 | 0.0101 | 0.0130 | 75% |
| F–F | 2.508 | 2 | 0.0052 | 0.0055 | 0.0069 | 0.0089 | 0.0122 | 0.0158 | 67% |
| F–F | 2.510 | 2 | 0.0052 | 0.0056 | 0.0070 | 0.0090 | 0.0124 | 0.0161 | 67% |
| F–F | 2.515 | 2 | 0.0051 | 0.0054 | 0.0067 | 0.0085 | 0.0117 | 0.0151 | 66% |
| F–F | 2.516 | 2 | 0.0054 | 0.0058 | 0.0072 | 0.0093 | 0.0129 | 0.0167 | 71% |
| F–F | 2.532 | 2 | 0.0052 | 0.0056 | 0.0072 | 0.0093 | 0.0129 | 0.0167 | 61% |
| F–F | 2.539 | 2 | 0.0054 | 0.0058 | 0.0073 | 0.0095 | 0.0132 | 0.0170 | 67% |
| F–F | 2.546 | 2 | 0.0055 | 0.0059 | 0.0076 | 0.0098 | 0.0136 | 0.0177 | 68% |
| F–F | 2.555 | 2 | 0.0052 | 0.0056 | 0.0071 | 0.0091 | 0.0126 | 0.0163 | 68% |
| F–F | 2.562 | 2 | 0.0054 | 0.0059 | 0.0077 | 0.0100 | 0.0139 | 0.0181 | 70% |
| F–F | 2.562 | 2 | 0.0054 | 0.0059 | 0.0076 | 0.0099 | 0.0138 | 0.0178 | 58% |
| F–F | 2.570 | 2 | 0.0053 | 0.0058 | 0.0075 | 0.0098 | 0.0137 | 0.0177 | 60% |
| F–F | 2.576 | 2 | 0.0057 | 0.0063 | 0.0083 | 0.0110 | 0.0154 | 0.0201 | 71% |
| F–F | 2.576 | 2 | 0.0056 | 0.0060 | 0.0078 | 0.0102 | 0.0142 | 0.0184 | 62% |
| F–F | 2.585 | 2 | 0.0059 | 0.0064 | 0.0084 | 0.0110 | 0.0155 | 0.0201 | 74% |
| F–F | 2.603 | 2 | 0.0056 | 0.0062 | 0.0081 | 0.0106 | 0.0148 | 0.0192 | 61% |
| F–F | 2.623 | 2 | 0.0059 | 0.0064 | 0.0085 | 0.0112 | 0.0156 | 0.0203 | 63% |
| F–F | 2.629 | 2 | 0.0056 | 0.0063 | 0.0085 | 0.0113 | 0.0159 | 0.0206 | 53% |
| F–F | 2.631 | 2 | 0.0059 | 0.0066 | 0.0090 | 0.0120 | 0.0170 | 0.0221 | 66% |
| F–F | 2.635 | 2 | 0.0061 | 0.0067 | 0.0089 | 0.0118 | 0.0166 | 0.0216 | 66% |
| F–F | 2.675 | 2 | 0.0065 | 0.0077 | 0.0111 | 0.0151 | 0.0215 | 0.0281 | 45% |
| F–F | 2.699 | 2 | 0.0061 | 0.0070 | 0.0097 | 0.0131 | 0.0186 | 0.0242 | 56% |
| F–F | 2.710 | 2 | 0.0070 | 0.0086 | 0.0128 | 0.0177 | 0.0255 | 0.0334 | 53% |
| F–F | 2.710 | 2 | 0.0058 | 0.0072 | 0.0104 | 0.0141 | 0.0200 | 0.0262 | 36% |
| F–F | 2.722 | 2 | 0.0064 | 0.0077 | 0.0110 | 0.0150 | 0.0214 | 0.0280 | 44% |
| F–F | 2.736 | 2 | 0.0075 | 0.0090 | 0.0132 | 0.0183 | 0.0263 | 0.0345 | 50% |
| F–F | 2.766 | 2 | 0.0066 | 0.0081 | 0.0119 | 0.0163 | 0.0233 | 0.0306 | 41% |
| F–F | 2.788 | 2 | 0.0080 | 0.0100 | 0.0150 | 0.0208 | 0.0301 | 0.0396 | 43% |
| F–F | 2.795 | 2 | 0.0066 | 0.0081 | 0.0119 | 0.0163 | 0.0234 | 0.0306 | 37% |
| F–F | 2.808 | 2 | 0.0074 | 0.0092 | 0.0139 | 0.0192 | 0.0277 | 0.0365 | 33% |
| F–F | 2.815 | 2 | 0.0069 | 0.0087 | 0.0130 | 0.0180 | 0.0259 | 0.0340 | 39% |
| F–F | 2.818 | 2 | 0.0068 | 0.0086 | 0.0127 | 0.0175 | 0.0251 | 0.0329 | 48% |
| F–F | 2.826 | 2 | 0.0065 | 0.0081 | 0.0118 | 0.0162 | 0.0232 | 0.0305 | 35% |
| F–F | 2.827 | 2 | 0.0078 | 0.0098 | 0.0148 | 0.0207 | 0.0299 | 0.0393 | 41% |
| F–F | 2.834 | 2 | 0.0069 | 0.0085 | 0.0125 | 0.0172 | 0.0247 | 0.0324 | 31% |
| F–F | 2.847 | 2 | 0.0079 | 0.0104 | 0.0160 | 0.0225 | 0.0326 | 0.0430 | 28% |
| F–F | 2.877 | 2 | 0.0079 | 0.0102 | 0.0156 | 0.0218 | 0.0316 | 0.0417 | 42% |
| F–F | 2.880 | 2 | 0.0081 | 0.0113 | 0.0179 | 0.0253 | 0.0368 | 0.0485 | 34% |
| F–F | 2.919 | 2 | 0.0066 | 0.0084 | 0.0125 | 0.0173 | 0.0248 | 0.0326 | 39% |
| F–F | 2.922 | 2 | 0.0088 | 0.0117 | 0.0183 | 0.0258 | 0.0376 | 0.0496 | 26% |
| F–F | 2.925 | 2 | 0.0105 | 0.0155 | 0.0258 | 0.0371 | 0.0545 | 0.0722 | 21% |
| F–F | 2.949 | 2 | 0.0109 | 0.0159 | 0.0264 | 0.0379 | 0.0557 | 0.0737 | 15% |
| F–F | 2.952 | 2 | 0.0066 | 0.0085 | 0.0127 | 0.0175 | 0.0251 | 0.0330 | 24% |
| F–F | 2.958 | 2 | 0.0086 | 0.0118 | 0.0186 | 0.0263 | 0.0384 | 0.0506 | 21% |
| F–F | 2.961 | 2 | 0.0098 | 0.0145 | 0.0239 | 0.0342 | 0.0501 | 0.0663 | 24% |
| F–F | 2.993 | 2 | 0.0077 | 0.0114 | 0.0184 | 0.0261 | 0.0380 | 0.0502 | 22% |
| F–F | 2.996 | 2 | 0.0101 | 0.0150 | 0.0249 | 0.0358 | 0.0525 | 0.0695 | 10% |
| F–F | 3.004 | 2 | 0.0070 | 0.0094 | 0.0143 | 0.0200 | 0.0289 | 0.0380 | 20% |
| F–F | 3.008 | 1 | 0.0081 | 0.0107 | 0.0165 | 0.0231 | 0.0335 | 0.0442 | 18% |
| F–F | 3.020 | 1 | 0.0090 | 0.0127 | 0.0205 | 0.0292 | 0.0426 | 0.0563 | 15% |
| F–F | 3.028 | 2 | 0.0073 | 0.0102 | 0.0160 | 0.0225 | 0.0327 | 0.0430 | 25% |
| F–F | 3.029 | 2 | 0.0075 | 0.0097 | 0.0147 | 0.0205 | 0.0296 | 0.0389 | 27% |
| F–F | 3.038 | 1 | 0.0093 | 0.0131 | 0.0211 | 0.0300 | 0.0439 | 0.0580 | 10% |
| F–F | 3.040 | 2 | 0.0111 | 0.0169 | 0.0285 | 0.0411 | 0.0605 | 0.0801 | 18% |
| F–F | 3.045 | 2 | 0.0116 | 0.0178 | 0.0303 | 0.0438 | 0.0645 | 0.0854 | 9% |
| F–F | 3.074 | 2 | 0.0108 | 0.0166 | 0.0280 | 0.0404 | 0.0594 | 0.0787 | 3% |
| F–F | 3.081 | 2 | 0.0090 | 0.0126 | 0.0203 | 0.0288 | 0.0421 | 0.0556 | 21% |
| F–F | 3.106 | 2 | 0.0113 | 0.0181 | 0.0310 | 0.0448 | 0.0660 | 0.0875 | 6% |
| F–F | 3.122 | 2 | 0.0121 | 0.0207 | 0.0362 | 0.0526 | 0.0778 | 0.1031 | −4% |
| F–F | 3.124 | 2 | 0.0106 | 0.0154 | 0.0256 | 0.0367 | 0.0540 | 0.0714 | 7% |
| F–F | 3.124 | 2 | 0.0074 | 0.0102 | 0.0160 | 0.0225 | 0.0326 | 0.0429 | 27% |
| F–F | 3.125 | 2 | 0.0075 | 0.0104 | 0.0163 | 0.0230 | 0.0334 | 0.0440 | 25% |
| F–F | 3.140 | 1 | 0.0090 | 0.0145 | 0.0244 | 0.0350 | 0.0513 | 0.0679 | 10% |
| F–F | 3.140 | 2 | 0.0074 | 0.0101 | 0.0159 | 0.0223 | 0.0324 | 0.0426 | 31% |
| F–F | 3.150 | 2 | 0.0103 | 0.0156 | 0.0260 | 0.0373 | 0.0549 | 0.0726 | 9% |
| F–F | 3.151 | 2 | 0.0070 | 0.0095 | 0.0146 | 0.0204 | 0.0294 | 0.0387 | 22% |
| F–F | 3.202 | 2 | 0.0067 | 0.0092 | 0.0143 | 0.0201 | 0.0290 | 0.0381 | 28% |
| F–F | 3.258 | 1 | 0.0095 | 0.0130 | 0.0208 | 0.0296 | 0.0433 | 0.0571 | 14% |
| Pr–F | 2.289 | 2 | 0.0028 | 0.0030 | 0.0037 | 0.0047 | 0.0065 | 0.0084 | 75% |
| Pr–F | 2.313 | 2 | 0.0026 | 0.0028 | 0.0036 | 0.0046 | 0.0063 | 0.0082 | 69% |
| Pr–F | 2.339 | 2 | 0.0030 | 0.0033 | 0.0043 | 0.0055 | 0.0077 | 0.0099 | 70% |
| Pr–F | 2.341 | 2 | 0.0028 | 0.0031 | 0.0040 | 0.0052 | 0.0072 | 0.0094 | 71% |
| Pr–F | 2.343 | 2 | 0.0029 | 0.0032 | 0.0042 | 0.0054 | 0.0076 | 0.0098 | 62% |
| Pr–F | 2.357 | 2 | 0.0031 | 0.0034 | 0.0043 | 0.0055 | 0.0077 | 0.0099 | 63% |
| Pr–F | 2.419 | 2 | 0.0034 | 0.0040 | 0.0055 | 0.0074 | 0.0105 | 0.0136 | 57% |
| Tb–F | 2.210 | 2 | 0.0024 | 0.0025 | 0.0031 | 0.0038 | 0.0052 | 0.0066 | 68% |
| Tb–F | 2.224 | 2 | 0.0024 | 0.0026 | 0.0032 | 0.0040 | 0.0055 | 0.0070 | 69% |
| Tb–F | 2.226 | 2 | 0.0025 | 0.0027 | 0.0033 | 0.0042 | 0.0057 | 0.0073 | 69% |
| Tb–F | 2.241 | 2 | 0.0026 | 0.0028 | 0.0034 | 0.0044 | 0.0060 | 0.0077 | 67% |
| Tb–F | 2.242 | 2 | 0.0027 | 0.0029 | 0.0036 | 0.0046 | 0.0062 | 0.0080 | 70% |
| Tb–F | 2.256 | 2 | 0.0027 | 0.0029 | 0.0037 | 0.0048 | 0.0066 | 0.0085 | 67% |
| Tb–F | 2.288 | 2 | 0.0029 | 0.0032 | 0.0041 | 0.0053 | 0.0073 | 0.0094 | 64% |
| Hf–F | 2.024 | 2 | 0.0020 | 0.0021 | 0.0023 | 0.0027 | 0.0035 | 0.0044 | 79% |
| Hf–F | 2.025 | 2 | 0.0021 | 0.0021 | 0.0024 | 0.0028 | 0.0036 | 0.0046 | 81% |
| Hf–F | 2.029 | 2 | 0.0021 | 0.0021 | 0.0024 | 0.0028 | 0.0036 | 0.0045 | 80% |
| Hf–F | 2.030 | 2 | 0.0021 | 0.0021 | 0.0024 | 0.0028 | 0.0036 | 0.0046 | 80% |
| Hf–F | 2.033 | 2 | 0.0021 | 0.0022 | 0.0024 | 0.0029 | 0.0037 | 0.0047 | 79% |
| Hf–F | 2.039 | 2 | 0.0022 | 0.0023 | 0.0026 | 0.0031 | 0.0040 | 0.0050 | 76% |
| Hf–F | 2.040 | 2 | 0.0021 | 0.0022 | 0.0024 | 0.0029 | 0.0038 | 0.0047 | 77% |
| Hf–F | 2.044 | 2 | 0.0023 | 0.0023 | 0.0026 | 0.0031 | 0.0040 | 0.0051 | 78% |
| Hf–F | 2.054 | 2 | 0.0023 | 0.0024 | 0.0027 | 0.0032 | 0.0042 | 0.0053 | 77% |
| Hf–F | 2.061 | 2 | 0.0022 | 0.0023 | 0.0026 | 0.0032 | 0.0042 | 0.0053 | 75% |
| Hf–F | 2.062 | 2 | 0.0023 | 0.0024 | 0.0027 | 0.0033 | 0.0043 | 0.0055 | 74% |
| Hf–F | 2.066 | 2 | 0.0023 | 0.0024 | 0.0028 | 0.0034 | 0.0045 | 0.0057 | 74% |
| Hf–F | 2.077 | 2 | 0.0024 | 0.0025 | 0.0029 | 0.0035 | 0.0047 | 0.0060 | 74% |
| Hf–F | 2.121 | 2 | 0.0028 | 0.0029 | 0.0036 | 0.0045 | 0.0062 | 0.0079 | 67% |

Where a shell is narrow, a measurement sees its thermal σ² and the static variance of its lengths added together. By kind, and split at any gap of over 0.2 Å, these are:

| Pair | Contacts in the primitive cell | Mean length (Å) | Static variance (Å²) | Thermal σ² at 20 K (Å²) | At 300 K | Range of lengths (Å) | Range of σ² at 300 K |
| --- | --- | --- | --- | --- | --- | --- | --- |
| F–F | 131 | 2.828 | 0.0472 | 0.0074 | 0.0207 | 2.479 to 3.258 | 0.0075 to 0.0526 |
| Pr–F | 14 | 2.343 | 0.0014 | 0.0030 | 0.0055 | 2.289 to 2.419 | 0.0046 to 0.0074 |
| Tb–F | 14 | 2.241 | 0.0006 | 0.0026 | 0.0044 | 2.210 to 2.288 | 0.0038 to 0.0053 |
| Hf–F | 28 | 2.050 | 0.0006 | 0.0022 | 0.0031 | 2.024 to 2.121 | 0.0027 to 0.0045 |

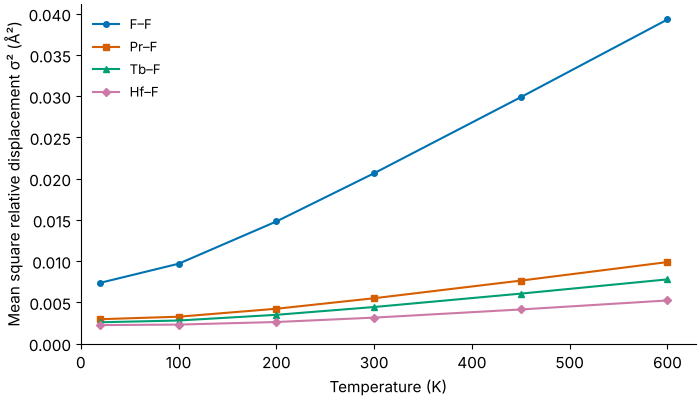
The mean σ² of each kind of near contact in S71. A stiff bond has a small value that rises slowly.

#### Pair distribution

Every pair within 13.5 Å adds a Gaussian of variance σ² at its distance. With ρᵢⱼ(r) the pairs of two elements per Å and per atom, each counted from both of its atoms, ρ the atoms per Å³ and w an element's weight, G(r) = Σ wᵢ·wⱼ·ρᵢⱼ(r)/(⟨w⟩²·r) − 4πr·ρ. Here ρ = 1/13.966. For X-rays w is taken as the atomic number, and for neutrons it is the natural element's scattering length in pymatgen's table. At 300 K, in 1/Å²:

| r (Å) | X-rays | neutrons |
| --- | --- | --- |
| 1.20 | −1.08 | −1.08 |
| 1.30 | −1.17 | −1.17 |
| 1.40 | −1.26 | −1.26 |
| 1.50 | −1.35 | −1.35 |
| 1.60 | −1.44 | −1.44 |
| 1.70 | −1.53 | −1.53 |
| 1.80 | −1.62 | −1.62 |
| 1.90 | −1.44 | −1.46 |
| 2.00 | 3.39 | 2.97 |
| 2.10 | 2.84 | 2.48 |
| 2.20 | 0.95 | 0.74 |
| 2.30 | 1.22 | 0.76 |
| 2.40 | −0.48 | −0.01 |
| 2.50 | −1.42 | 0.87 |
| 2.60 | −1.63 | 1.34 |
| 2.70 | −1.81 | 0.79 |
| 2.80 | −1.94 | 0.42 |
| 2.90 | −2.03 | 0.20 |
| 3.00 | −2.11 | −0.14 |
| 3.10 | −2.18 | −0.56 |
| 3.20 | −2.21 | −0.99 |
| 3.30 | −2.24 | −1.31 |
| 3.40 | −2.28 | −1.44 |
| 3.50 | −2.28 | −1.39 |
| 3.60 | −2.18 | −1.26 |
| 3.70 | −1.98 | −1.14 |
| 3.80 | −1.37 | −0.86 |
| 3.90 | 0.71 | −0.09 |
| 4.00 | 2.33 | 0.46 |
| 4.10 | 5.02 | 0.73 |
| 4.20 | 11.80 | 1.88 |
| 4.30 | 6.85 | 1.32 |
| 4.40 | 1.14 | 0.62 |
| 4.50 | 0.59 | 0.45 |
| 4.60 | 1.54 | 0.42 |
| 4.70 | 0.45 | 0.03 |
| 4.80 | −0.68 | −0.21 |
| 4.90 | −1.15 | −0.11 |
| 5.00 | −1.30 | 0.16 |
| 5.10 | 0.04 | 0.63 |
| 5.20 | 0.77 | 0.81 |
| 5.30 | −1.16 | 0.30 |
| 5.40 | −2.57 | −0.26 |
| 5.50 | −2.56 | −0.58 |
| 5.60 | −2.08 | −0.69 |
| 5.70 | −1.27 | −0.54 |
| 5.80 | 0.45 | −0.17 |
| 5.90 | 1.60 | 0.16 |
| 6.00 | 0.95 | 0.37 |
| 6.10 | −0.46 | 0.39 |
| 6.20 | −1.15 | 0.23 |
| 6.30 | −0.47 | 0.25 |
| 6.40 | 0.76 | 0.42 |
| 6.50 | 0.48 | 0.22 |
| 6.60 | −0.85 | −0.25 |
| 6.70 | −1.31 | −0.60 |
| 6.80 | −0.69 | −0.70 |
| 6.90 | 0.36 | −0.64 |
| 7.00 | 0.53 | −0.68 |
| 7.10 | −0.78 | −0.86 |
| 7.20 | −2.33 | −0.88 |
| 7.30 | −3.05 | −0.73 |
| 7.40 | −2.87 | −0.54 |
| 7.50 | −1.56 | −0.11 |
| 7.60 | 0.38 | 0.54 |
| 7.70 | 1.45 | 0.94 |
| 7.80 | 1.00 | 0.83 |
| 7.90 | 0.77 | 0.56 |
| 8.00 | 1.67 | 0.41 |

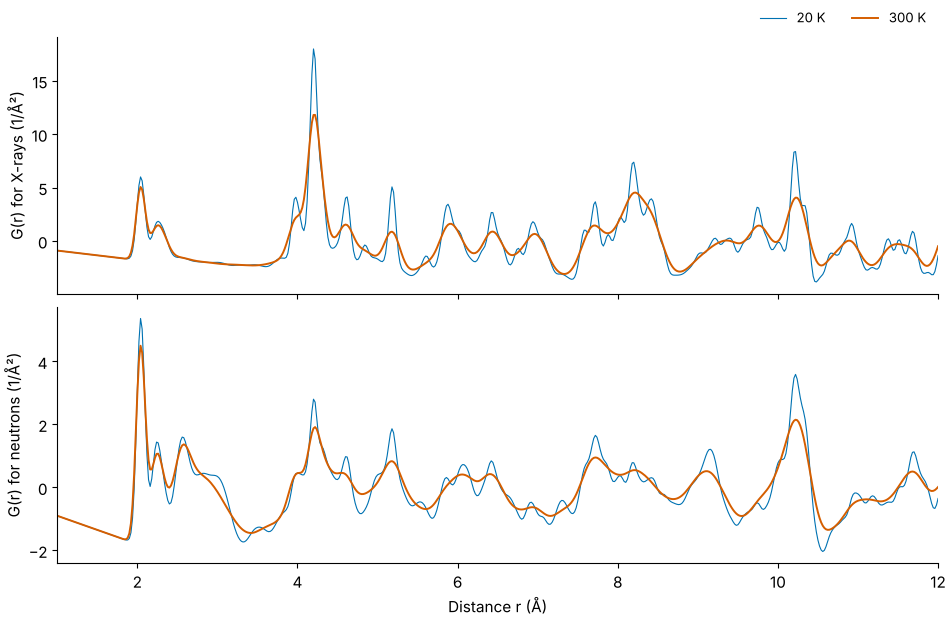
The reduced pair distribution function of S71 at 20 and 300 K, weighted for X-rays and for neutrons. The peaks' widths come from harmonic vibration alone, with no instrument's blur.

#### Kinetic energies and isotopes

An atom's kinetic energy K is half of its share of every mode's energy, and its mean force constant is its mass times its mean square angular frequency. K exceeds the classical 3kT/2 by an amount that, when hot, goes as the force constant over the mass, so among one element's sites the stiffest draws the heavy isotopes most. Modes too soft to count elsewhere are given their classical energy here. For a nominal isotope one unit heavier than the element's mean mass m, whether or not it has one, ln β = (K/kT − 3/2)/(m + 1), to first order in the mass. For the first site below at 300 K that is (47.361/25.852 − 1.5)/(19.00 + 1) = 16.60×10⁻³. Between two phases at equilibrium the difference of their 1000 ln β is the vibrational part of the fractionation, per thousand. In the heaviest elements the nucleus's size matters more.

| Element | Atoms | Nearest neighbour (Å) | K at 20 K (meV) | K at 300 K | K at 600 K | Force constant (N/m) | 1000 ln β at 300 K | At 600 K |
| --- | --- | --- | --- | --- | --- | --- | --- | --- |
| F | 2 | 2.029 | 29.464 | 47.361 | 82.088 | 139 | 16.60 | 4.38 |
| F | 2 | 2.054 | 28.015 | 46.526 | 81.618 | 124 | 14.99 | 3.93 |
| F | 2 | 2.025 | 28.031 | 46.840 | 81.819 | 131 | 15.59 | 4.12 |
| F | 2 | 2.061 | 27.626 | 46.579 | 81.669 | 126 | 15.09 | 3.98 |
| F | 2 | 2.121 | 25.796 | 45.288 | 80.943 | 103 | 12.59 | 3.28 |
| F | 2 | 2.039 | 27.660 | 46.403 | 81.564 | 123 | 14.75 | 3.88 |
| F | 2 | 2.024 | 28.291 | 47.167 | 82.014 | 137 | 16.23 | 4.31 |
| F | 2 | 2.062 | 27.431 | 46.215 | 81.461 | 120 | 14.38 | 3.78 |
| F | 2 | 2.033 | 27.593 | 46.756 | 81.785 | 130 | 15.43 | 4.09 |
| F | 2 | 2.066 | 27.541 | 46.316 | 81.515 | 121 | 14.58 | 3.83 |
| F | 2 | 2.030 | 26.620 | 46.361 | 81.575 | 124 | 14.67 | 3.89 |
| F | 2 | 2.044 | 27.924 | 46.317 | 81.504 | 121 | 14.58 | 3.82 |
| F | 2 | 2.040 | 27.835 | 46.959 | 81.899 | 134 | 15.82 | 4.20 |
| F | 2 | 2.077 | 27.683 | 46.287 | 81.489 | 120 | 14.52 | 3.80 |
| Pr | 2 | 2.289 | 13.835 | 40.880 | 78.629 | 242 | 0.57 | 0.15 |
| Tb | 2 | 2.210 | 14.293 | 40.969 | 78.675 | 284 | 0.53 | 0.14 |
| Hf | 2 | 2.024 | 16.532 | 42.084 | 79.269 | 491 | 0.71 | 0.18 |
| Hf | 2 | 2.029 | 16.794 | 42.119 | 79.285 | 496 | 0.72 | 0.19 |

### Limits

The motion is harmonic, so the peaks are symmetric. These values have no error bar of their own. No separate long-range electric term is added to the phonons, so the splitting of longitudinal from transverse optical modes is missing at Γ and rough near it. The F–F shell has no clear end, as the next distance after 3.258 Å is 3.374 Å. A shell ends at the widest gap in its distances that begins within 1.35 times the shortest. For loose contacts a small change of structure can move that end far, so their counts and means can't be compared between polymorphs. The F–F contacts stop at 3.258 Å, and the next is at 3.374 Å.
